# Simulated properties of Rb3Li2Tl2Ag2Sb9O27, polymorph S3

The nominal charges in Rb3Li2Tl2Ag2Sb9O27 are Rb +1, Li +1, Tl +1, Ag +1, Sb +5 and O -2. A structure search gave the polymorphs and their orderings their names. “The learned potential” is the interatomic potential of that search. Our DFT code, like VASP, is a plane-wave DFT code. These logs supplement a report on the compound, whose other calculations supply the inputs that aren't derived here.

S3, an ordered state, as relaxed in r²SCAN+rVV10 with no U, in fractional coordinates:
P1; a 8.102, b 9.069, c 10.163, α 105.6, β 91.1, γ 114.3
Rb 0.203 0.390 0.702
Rb 0.490 0.947 0.981
Rb 0.483 0.340 0.985
Li 0.995 0.603 0.789
Li 0.012 0.930 0.784
Tl 0.232 0.789 0.640
Tl 0.824 0.383 0.334
Ag 0.885 0.071 0.348
Ag 0.792 0.712 0.325
Sb 0.972 0.829 0.036
Sb 0.332 0.053 0.343
Sb 0.695 0.276 0.653
Sb 0.985 0.494 0.026
Sb 0.350 0.719 0.325
Sb 0.714 0.949 0.643
Sb 0.984 0.164 0.023
Sb 0.335 0.385 0.339
Sb 0.692 0.610 0.653
O 0.240 0.219 0.447
O 0.864 0.816 0.597
O 0.080 0.926 0.232
O 0.550 0.409 0.716
O 0.136 0.032 0.976
O 0.571 0.180 0.464
O 0.819 0.613 0.076
O 0.422 0.217 0.233
O 0.869 0.400 0.829
O 0.254 0.877 0.444
O 0.857 0.491 0.607
O 0.102 0.595 0.217
O 0.557 0.070 0.711
O 0.130 0.705 0.973
O 0.594 0.843 0.448
O 0.815 0.276 0.056
O 0.427 0.895 0.231
O 0.881 0.058 0.822
O 0.254 0.561 0.443
O 0.855 0.156 0.587
O 0.090 0.262 0.221
O 0.552 0.748 0.706
O 0.145 0.373 0.977
O 0.577 0.509 0.460
O 0.819 0.955 0.073
O 0.437 0.549 0.229
O 0.864 0.732 0.833
Rb has 5 or 7 O at 2.72–3.26 Å (uncounted ones from 3.27); Li has 4 O at 1.85–1.99 Å; Tl has 3 or 7 O at 2.32–2.98 Å (uncounted ones from 2.86); Ag has 6 O at 2.40–2.84 Å; Sb has 6 O at 1.94–2.05 Å.
By those neighbours, the Rb polyhedra share edges with one another and form isolated groups; the Li polyhedra share corners with one another and form isolated groups; no two Tl share an anion; the Ag polyhedra share edges with one another and form isolated groups; the Sb polyhedra share corners and edges with one another and form sheets. All the bonds between cations and anions together form a three-dimensional network.

A calculation below may use another cell or other axes, or relax the structure again.

## Charges and bonding of Rb3Li2Tl2Ag2Sb9O27 in polymorph S3

It is one ordered structure, in space group P1.

Bader's analysis divides space at the surfaces across which the electron density has no gradient, so that each nucleus has a basin. The basins were found in the density of all electrons, rebuilt from the projector-augmented waves, with the weights of Yu and Trinkle in critic2. The smooth valence density was then added up in them, since a grid can't resolve the cusps at the nuclei.

The cell has 45 atoms, and these vectors in Å, which fix the axes x, y and z and all fractional coordinates: a₁ = (8.1022, 0.0072, 0.0070); a₂ = (-3.7424, 8.2606, -0.0108); a₃ = (-0.2082, -3.0895, 9.6794). The density is that of r²SCAN+rVV10 in VASP at 600 eV, on a 3×2×2 mesh of k-points, and is tabulated on a grid of 144×160×180 points.

```
       N       E                     dE             d eps       ncg     rms          rms(c)
DAV:   1    -0.913508824977E+03   -0.91351E+03   -0.14004E+03  6688   0.600E+02    0.138E+02
DAV:   2    -0.757699399620E+03    0.15581E+03   -0.50369E+02  6840   0.286E+02    0.990E+01
DAV:   3    -0.676149431464E+03    0.81550E+02   -0.43277E+02  7296   0.138E+02    0.751E+01
DAV:   4    -0.651297954808E+03    0.24851E+02   -0.90791E+01  7312   0.791E+01    0.458E+01
DAV:   5    -0.650781723982E+03    0.51623E+00   -0.33223E+01  7584   0.776E+01    0.141E+01
DAV:   6    -0.650117398227E+03    0.66433E+00   -0.37963E+01  6936   0.451E+01    0.914E+00
DAV:   7    -0.650116521620E+03    0.87661E-03   -0.37051E+00  7456   0.191E+01    0.528E+00
DAV:   8    -0.650029087224E+03    0.87434E-01   -0.80430E-01  7680   0.765E+00    0.312E+00
DAV:   9    -0.650017877056E+03    0.11210E-01   -0.40318E-01  7656   0.625E+00    0.165E+00
DAV:  10    -0.650033201113E+03   -0.15324E-01   -0.28557E-01  7256   0.566E+00    0.228E+00
DAV:  11    -0.650040664910E+03   -0.74638E-02   -0.86196E-02  7680   0.232E+00    0.154E+00
DAV:  12    -0.650041921903E+03   -0.12570E-02   -0.28820E-02  7088   0.171E+00    0.144E+00
DAV:  13    -0.650042687371E+03   -0.76547E-03   -0.92061E-03  7584   0.123E+00    0.140E+00
DAV:  14    -0.650043815670E+03   -0.11283E-02   -0.85999E-03  7680   0.838E-01    0.362E-01
DAV:  15    -0.650043048525E+03    0.76714E-03   -0.33970E-03  7192   0.631E-01    0.539E-01
DAV:  16    -0.650043151663E+03   -0.10314E-03   -0.21622E-03  7680   0.284E-01    0.476E-01
DAV:  17    -0.650043171389E+03   -0.19726E-04   -0.80342E-04  7496   0.207E-01    0.449E-01
DAV:  18    -0.650043223680E+03   -0.52292E-04   -0.42037E-04  7416   0.146E-01    0.550E-01
DAV:  19    -0.650043140527E+03    0.83153E-04   -0.30146E-04  6504   0.219E-01    0.454E-01
DAV:  20    -0.650043088960E+03    0.51567E-04   -0.34808E-04  6448   0.162E-01    0.140E-01
DAV:  21    -0.650043087640E+03    0.13197E-05   -0.18426E-04  6008   0.102E-01    0.175E-01
DAV:  22    -0.650043068994E+03    0.18646E-04   -0.53430E-05  3912   0.847E-02    0.153E-01
DAV:  23    -0.650043031302E+03    0.37692E-04   -0.79163E-05  4024   0.121E-01    0.921E-02
DAV:  24    -0.650043039754E+03   -0.84521E-05   -0.15257E-04  4424   0.716E-02    0.902E-02
DAV:  25    -0.650043041102E+03   -0.13476E-05   -0.15606E-05  2832   0.565E-02
   1 F= -.65004304E+03 E0= -.65004304E+03  d E =-.263139-106
```

This is critic2's table, with the atoms in order of atomic number. Volumes are in bohr³, each of 0.14818 Å³. The last column has the valence electrons in each basin, and the columns cp, ncp and mult, which label the sites, aren't used. Nor are Pop and Lap, the sums of the whole density and its Laplacian, which the cusps spoil.

```
* Integrated atomic properties
# Integrable properties 1 to 4
# Id   cp   ncp   Name  Z   mult     Volume            Pop             Lap          electrons
  1    1    1      Li   3   --   1.85798984E+01  2.12611447E+00  4.68781529E-02  2.12623025E+00
  2    2    2      Li   3   --   2.13492003E+01  2.11885985E+00 -6.02791943E-02  2.11846922E+00
  3    3    3      O    8   --   1.01331395E+02  9.23242934E+00 -5.34995825E-01  7.24801818E+00
  4    4    4      O    8   --   1.01190949E+02  9.26733713E+00  4.14016668E+00  7.28514298E+00
  5    5    5      O    8   --   8.50426698E+01  9.23751056E+00 -4.33834258E-01  7.24604763E+00
  6    6    6      O    8   --   1.11169164E+02  9.26424828E+00  3.06770944E+00  7.26845583E+00
  7    7    7      O    8   --   1.04823805E+02  9.29680908E+00 -1.05534987E+00  7.31080154E+00
  8    8    8      O    8   --   8.76022375E+01  9.25741691E+00 -3.65504773E-01  7.26995665E+00
  9    9    9      O    8   --   9.88280510E+01  9.24941423E+00  2.57491844E+00  7.24092602E+00
  10   10   10     O    8   --   9.84989246E+01  9.28328905E+00  3.58191293E-01  7.25984355E+00
  11   11   11     O    8   --   8.90433792E+01  9.39148946E+00 -2.99555949E-01  7.35124108E+00
  12   12   12     O    8   --   9.97678805E+01  9.24501756E+00 -2.04112507E+00  7.24943840E+00
  13   13   13     O    8   --   8.91412956E+01  9.29478212E+00  7.69908902E-01  7.30849181E+00
  14   14   14     O    8   --   8.75329388E+01  9.26312719E+00  1.02188199E+00  7.26245950E+00
  15   15   15     O    8   --   1.06747034E+02  9.29910480E+00  4.55713389E+00  7.26212381E+00
  16   16   16     O    8   --   1.03346839E+02  9.33601138E+00 -1.19939285E+00  7.31039789E+00
  17   17   17     O    8   --   8.48575062E+01  9.24593095E+00  6.27726263E-01  7.25783943E+00
  18   18   18     O    8   --   9.49269139E+01  9.27601816E+00  1.18631958E-01  7.26529601E+00
  19   19   19     O    8   --   1.07143440E+02  9.22296720E+00  6.27964841E-01  7.24050002E+00
  20   20   20     O    8   --   9.89396662E+01  9.35623734E+00 -2.28615145E-01  7.35142664E+00
  21   21   21     O    8   --   9.50440149E+01  9.26231437E+00 -8.43189387E-01  7.26121515E+00
  22   22   22     O    8   --   9.06177342E+01  9.26097378E+00  3.45517415E+00  7.23796322E+00
  23   23   23     O    8   --   8.35075403E+01  9.29460208E+00  4.52112699E-01  7.25960283E+00
  24   24   24     O    8   --   1.06543396E+02  9.25822991E+00 -9.66771254E-01  7.26050291E+00
  25   25   25     O    8   --   1.06820313E+02  9.29489489E+00 -3.25645896E+00  7.26717928E+00
  26   26   26     O    8   --   8.36944394E+01  9.25664401E+00  1.45528710E+00  7.26383782E+00
  27   27   27     O    8   --   1.06268281E+02  9.27537981E+00 -1.18546110E+00  7.23781853E+00
  28   28   28     O    8   --   1.02554498E+02  9.24543265E+00  1.18157115E-01  7.23574939E+00
  29   29   29     O    8   --   9.13284646E+01  9.39149417E+00 -1.80430290E-01  7.38485529E+00
  30   30   30     Rb   37  --   1.78370025E+02  3.51220763E+01 -1.33750405E+01  8.12958558E+00
  31   31   31     Rb   37  --   1.72620787E+02  3.49128660E+01  6.41976388E-01  8.11878823E+00
  32   32   32     Rb   37  --   1.74596303E+02  3.50944071E+01  4.31737051E-01  8.11588151E+00
  33   33   33     Ag   47  --   1.32844316E+02  4.47330647E+01  5.11732148E+00  1.83188874E+01
  34   34   34     Ag   47  --   1.33827752E+02  4.50170299E+01  1.87585411E-01  1.83189857E+01
  35   35   35     Sb   51  --   6.36901265E+01  4.63988303E+01  1.60414501E+00  1.19948820E+01
  36   36   36     Sb   51  --   6.31609799E+01  4.64952272E+01  1.94634885E-01  1.19699683E+01
  37   37   37     Sb   51  --   6.25032349E+01  4.65627271E+01 -4.57882188E+00  1.19761183E+01
  38   38   38     Sb   51  --   6.18385632E+01  4.66931112E+01 -7.72066308E-01  1.19779529E+01
  39   39   39     Sb   51  --   6.32911020E+01  4.63651631E+01 -9.01677991E-02  1.19825330E+01
  40   40   40     Sb   51  --   6.24019793E+01  5.02169141E+01 -3.01568350E+00  1.19954443E+01
  41   41   41     Sb   51  --   6.21072655E+01  4.67017774E+01  7.33208635E-01  1.19930863E+01
  42   42   42     Sb   51  --   6.25965379E+01  4.64980074E+01 -4.38847445E-02  1.19907164E+01
  43   43   43     Sb   51  --   6.32132286E+01  4.63622923E+01 -2.11169463E-01  1.19975338E+01
  44   44   44     Tl   81  --   1.91486040E+02  8.05292995E+01  1.12119886E+01  1.42778528E+01
  45   45   45     Tl   81  --   1.67581801E+02  7.80368094E+01 -8.77664226E+00  1.41999514E+01
------------------------------------------------------------------------------------------------
  Sum                            4.37237191E+03  1.03054368E+03 -8.13749068E-12  3.97999999E+02
```

critic2 took 14.0 s, reading the grids included, with 16 threads (AMD EPYC).

The basins hold 398.000 of the cell's 398 valence electrons, and fill 647.92 of its 647.92 Å³. An atom's charge is the valence count that the calculation gives it, less the electrons N in its basin. Its radius is that of a sphere of the basin's volume.

| Site | Atoms | Fractional position | Valence | N | Charge (e) | Volume (Å³) | Radius (Å) |
| --- | --- | --- | --- | --- | --- | --- | --- |
| Rb1 | 1 | 0.203 0.390 0.702 | 9 | 8.130 | +0.870 | 26.43 | 1.85 |
| Rb2 | 1 | 0.490 0.947 0.981 | 9 | 8.119 | +0.881 | 25.58 | 1.83 |
| Rb3 | 1 | 0.483 0.340 0.985 | 9 | 8.116 | +0.884 | 25.87 | 1.83 |
| Li1 | 1 | 0.995 0.603 0.789 | 3 | 2.126 | +0.874 | 2.75 | 0.87 |
| Li2 | 1 | 0.012 0.930 0.784 | 3 | 2.119 | +0.881 | 3.16 | 0.91 |
| Tl1 | 1 | 0.232 0.789 0.640 | 15 | 14.278 | +0.722 | 28.38 | 1.89 |
| Tl2 | 1 | 0.824 0.383 0.334 | 15 | 14.200 | +0.800 | 24.83 | 1.81 |
| Ag1 | 1 | 0.885 0.071 0.348 | 19 | 18.319 | +0.681 | 19.69 | 1.68 |
| Ag2 | 1 | 0.792 0.712 0.325 | 19 | 18.319 | +0.681 | 19.83 | 1.68 |
| Sb1 | 1 | 0.972 0.829 0.036 | 15 | 11.995 | +3.005 | 9.44 | 1.31 |
| Sb2 | 1 | 0.332 0.053 0.343 | 15 | 11.970 | +3.030 | 9.36 | 1.31 |
| Sb3 | 1 | 0.695 0.276 0.653 | 15 | 11.976 | +3.024 | 9.26 | 1.30 |
| Sb4 | 1 | 0.985 0.494 0.026 | 15 | 11.978 | +3.022 | 9.16 | 1.30 |
| Sb5 | 1 | 0.350 0.719 0.325 | 15 | 11.982 | +3.018 | 9.38 | 1.31 |
| Sb6 | 1 | 0.714 0.949 0.643 | 15 | 11.995 | +3.005 | 9.25 | 1.30 |
| Sb7 | 1 | 0.984 0.164 0.023 | 15 | 11.993 | +3.007 | 9.20 | 1.30 |
| Sb8 | 1 | 0.335 0.385 0.339 | 15 | 11.991 | +3.009 | 9.28 | 1.30 |
| Sb9 | 1 | 0.692 0.610 0.653 | 15 | 11.998 | +3.002 | 9.37 | 1.31 |
| O1 | 1 | 0.240 0.219 0.447 | 6 | 7.248 | -1.248 | 15.02 | 1.53 |
| O2 | 1 | 0.864 0.816 0.597 | 6 | 7.285 | -1.285 | 14.99 | 1.53 |
| O3 | 1 | 0.080 0.926 0.232 | 6 | 7.246 | -1.246 | 12.60 | 1.44 |
| O4 | 1 | 0.550 0.409 0.716 | 6 | 7.269 | -1.269 | 16.47 | 1.58 |
| O5 | 1 | 0.136 0.032 0.976 | 6 | 7.311 | -1.311 | 15.53 | 1.55 |
| O6 | 1 | 0.571 0.180 0.464 | 6 | 7.270 | -1.270 | 12.98 | 1.46 |
| O7 | 1 | 0.819 0.613 0.076 | 6 | 7.241 | -1.241 | 14.64 | 1.52 |
| O8 | 1 | 0.422 0.217 0.233 | 6 | 7.260 | -1.260 | 14.60 | 1.52 |
| O9 | 1 | 0.869 0.400 0.829 | 6 | 7.351 | -1.351 | 13.19 | 1.47 |
| O10 | 1 | 0.254 0.877 0.444 | 6 | 7.249 | -1.249 | 14.78 | 1.52 |
| O11 | 1 | 0.857 0.491 0.607 | 6 | 7.309 | -1.309 | 13.21 | 1.47 |
| O12 | 1 | 0.102 0.595 0.217 | 6 | 7.263 | -1.263 | 12.97 | 1.46 |
| O13 | 1 | 0.557 0.070 0.711 | 6 | 7.262 | -1.262 | 15.82 | 1.56 |
| O14 | 1 | 0.130 0.705 0.973 | 6 | 7.310 | -1.310 | 15.31 | 1.54 |
| O15 | 1 | 0.594 0.843 0.448 | 6 | 7.258 | -1.258 | 12.57 | 1.44 |
| O16 | 1 | 0.815 0.276 0.056 | 6 | 7.265 | -1.265 | 14.07 | 1.50 |
| O17 | 1 | 0.427 0.895 0.231 | 6 | 7.240 | -1.240 | 15.88 | 1.56 |
| O18 | 1 | 0.881 0.058 0.822 | 6 | 7.351 | -1.351 | 14.66 | 1.52 |
| O19 | 1 | 0.254 0.561 0.443 | 6 | 7.261 | -1.261 | 14.08 | 1.50 |
| O20 | 1 | 0.855 0.156 0.587 | 6 | 7.238 | -1.238 | 13.43 | 1.47 |
| O21 | 1 | 0.090 0.262 0.221 | 6 | 7.260 | -1.260 | 12.37 | 1.43 |
| O22 | 1 | 0.552 0.748 0.706 | 6 | 7.261 | -1.261 | 15.79 | 1.56 |
| O23 | 1 | 0.145 0.373 0.977 | 6 | 7.267 | -1.267 | 15.83 | 1.56 |
| O24 | 1 | 0.577 0.509 0.460 | 6 | 7.264 | -1.264 | 12.40 | 1.44 |
| O25 | 1 | 0.819 0.955 0.073 | 6 | 7.238 | -1.238 | 15.75 | 1.55 |
| O26 | 1 | 0.437 0.549 0.229 | 6 | 7.236 | -1.236 | 15.20 | 1.54 |
| O27 | 1 | 0.864 0.732 0.833 | 6 | 7.385 | -1.385 | 13.53 | 1.48 |

For an error bar the charges were found again in r²SCAN with lighter settings: 500 eV, a 2×2×2 mesh, a grid of 120×128×144 points and no rVV10.

```
* Integrated atomic properties
# Integrable properties 1 to 4
# Id   cp   ncp   Name  Z   mult     Volume            Pop             Lap          electrons
  1    1    1      Li   3   --   1.86342439E+01  2.12532031E+00  1.34283226E-01  2.12605511E+00
  2    2    2      Li   3   --   2.14707009E+01  2.11864667E+00 -3.43996852E-01  2.11856837E+00
  3    3    3      O    8   --   1.01209945E+02  9.24996400E+00  4.86327220E+00  7.24769828E+00
  4    4    4      O    8   --   1.01290643E+02  9.27405236E+00  1.05105787E+01  7.28541119E+00
  5    5    5      O    8   --   8.49536968E+01  9.20715043E+00  4.86195633E+00  7.24557915E+00
  6    6    6      O    8   --   1.11177379E+02  9.28457080E+00  9.27036781E+00  7.26961970E+00
  7    7    7      O    8   --   1.04825769E+02  9.28029073E+00  4.38578773E+00  7.31195095E+00
  8    8    8      O    8   --   8.75650053E+01  9.25997390E+00 -6.81693377E+00  7.27057194E+00
  9    9    9      O    8   --   9.87085219E+01  9.23171113E+00 -5.41817827E+00  7.24203476E+00
  10   10   10     O    8   --   9.84610238E+01  9.24676449E+00  7.58128575E-01  7.26035632E+00
  11   11   11     O    8   --   8.88584775E+01  9.35376204E+00 -5.16422843E-01  7.35067075E+00
  12   12   12     O    8   --   9.97272763E+01  9.25528988E+00 -2.98563276E+00  7.24966801E+00
  13   13   13     O    8   --   8.90564963E+01  9.29190158E+00 -2.01676589E+01  7.30827260E+00
  14   14   14     O    8   --   8.75087876E+01  9.33019990E+00 -1.36433401E+00  7.26318676E+00
  15   15   15     O    8   --   1.06618688E+02  9.24927786E+00 -2.12305078E+00  7.26227097E+00
  16   16   16     O    8   --   1.03215890E+02  9.30333683E+00  5.66799334E+00  7.31111827E+00
  17   17   17     O    8   --   8.47790155E+01  9.22830408E+00 -9.69525808E-01  7.25753134E+00
  18   18   18     O    8   --   9.49295569E+01  9.26429910E+00 -1.03791339E+01  7.26609252E+00
  19   19   19     O    8   --   1.07038511E+02  9.22151049E+00  3.00189173E-01  7.24068933E+00
  20   20   20     O    8   --   9.85478056E+01  9.31196812E+00 -6.97484982E-01  7.35082226E+00
  21   21   21     O    8   --   9.49718725E+01  9.25545013E+00  1.93272068E-01  7.26099009E+00
  22   22   22     O    8   --   9.05270182E+01  9.20645149E+00 -4.59310757E+00  7.23926586E+00
  23   23   23     O    8   --   8.33917491E+01  9.25578613E+00  8.39976449E+00  7.25933696E+00
  24   24   24     O    8   --   1.06560447E+02  9.23774319E+00 -6.17596065E+00  7.26202222E+00
  25   25   25     O    8   --   1.06715203E+02  9.24912799E+00  7.92440662E-01  7.26812231E+00
  26   26   26     O    8   --   8.35889182E+01  9.31220847E+00 -2.12960119E+01  7.26365699E+00
  27   27   27     O    8   --   1.06302805E+02  9.22115317E+00  1.58979390E+00  7.23845139E+00
  28   28   28     O    8   --   1.02346794E+02  9.24680384E+00 -7.24564752E-01  7.23497496E+00
  29   29   29     O    8   --   9.11119320E+01  9.40632305E+00  3.16512873E+00  7.38458587E+00
  30   30   30     Rb   37  --   1.78756182E+02  3.63337976E+01  2.04821846E+01  8.12899582E+00
  31   31   31     Rb   37  --   1.73043721E+02  3.53860812E+01  1.27070152E+00  8.11791866E+00
  32   32   32     Rb   37  --   1.74982109E+02  3.48641632E+01  2.84517653E+00  8.11443529E+00
  33   33   33     Ag   47  --   1.32866642E+02  5.79344763E+01 -4.62026816E+01  1.83191735E+01
  34   34   34     Ag   47  --   1.33811442E+02  4.70957134E+01 -8.49993244E+01  1.83197462E+01
  35   35   35     Sb   51  --   6.36126850E+01  4.67148953E+01  6.45433555E-01  1.19929226E+01
  36   36   36     Sb   51  --   6.33624960E+01  4.62096486E+01 -1.88292456E-01  1.19702525E+01
  37   37   37     Sb   51  --   6.25407698E+01  4.65390777E+01 -2.63665292E+00  1.19757582E+01
  38   38   38     Sb   51  --   6.18457968E+01  4.62932780E+01 -1.44798118E+00  1.19770058E+01
  39   39   39     Sb   51  --   6.34730067E+01  5.14918925E+01 -1.03726031E+00  1.19837260E+01
  40   40   40     Sb   51  --   6.24645797E+01  4.60692313E+01 -1.36845511E+00  1.19945598E+01
  41   41   41     Sb   51  --   6.21316273E+01  4.81990731E+01  3.08961415E+00  1.19921313E+01
  42   42   42     Sb   51  --   6.27695930E+01  4.68814815E+01  3.01275666E-01  1.19907774E+01
  43   43   43     Sb   51  --   6.33051068E+01  7.11942290E+01  1.30389300E+01  1.19975929E+01
  44   44   44     Tl   81  --   1.91599512E+02  8.88812344E+01 -3.08974871E+01  1.42761248E+01
  45   45   45     Tl   81  --   1.67712466E+02  1.31619314E+02  1.56783860E+02  1.41993027E+01
------------------------------------------------------------------------------------------------
  Sum                            4.37237191E+03  1.13618693E+03 -3.33670869E-11  3.97999999E+02
```

critic2 took 8.1 s, reading the grids included, with 16 threads (AMD EPYC).

Then they were found with those settings in the hybrid HSE06.

```
       N       E                     dE             d eps       ncg     rms          rms(c)
DAV:   1    -0.314714002479E+03   -0.31471E+03   -0.57036E+00  6088   0.160E+01    0.442E+00
DAV:   2    -0.314801919094E+03   -0.87917E-01   -0.67435E-01  6912   0.671E+00    0.574E+00
DAV:   3    -0.314805892864E+03   -0.39738E-02   -0.98174E-02  5832   0.224E+00    0.461E+00
DAV:   4    -0.314806998447E+03   -0.11056E-02   -0.39913E-02  5128   0.140E+00    0.407E+00
DAV:   5    -0.314808126006E+03   -0.11276E-02   -0.17933E-02  4464   0.989E-01    0.316E+00
DAV:   6    -0.314808416319E+03   -0.29031E-03   -0.68810E-03  3360   0.738E-01    0.267E+00
DAV:   7    -0.314808465821E+03   -0.49502E-04   -0.34684E-03  2496   0.643E-01    0.212E+00
DAV:   8    -0.314808514351E+03   -0.48530E-04   -0.24703E-03  2328   0.549E-01    0.178E+00
DAV:   9    -0.314808580427E+03   -0.66076E-04   -0.19237E-03  2320   0.558E-01    0.141E+00
DAV:  10    -0.314808651375E+03   -0.70948E-04   -0.15152E-03  2304   0.487E-01    0.117E+00
DAV:  11    -0.314808725245E+03   -0.73870E-04   -0.12426E-03  2304   0.511E-01    0.930E-01
DAV:  12    -0.314808777613E+03   -0.52368E-04   -0.83061E-04  2208   0.453E-01    0.734E-01
DAV:  13    -0.314808832335E+03   -0.54723E-04   -0.72737E-04  2176   0.465E-01    0.567E-01
DAV:  14    -0.314808878991E+03   -0.46656E-04   -0.55648E-04  2040   0.428E-01
   1 F= -.31480888E+03 E0= -.31480888E+03  d E =-.228392E-45
```

```
* Integrated atomic properties
# Integrable properties 1 to 4
# Id   cp   ncp   Name  Z   mult     Volume            Pop             Lap          electrons
  1    1    1      Li   3   --   1.88043653E+01  2.12973462E+00  1.44573966E-01  2.13034103E+00
  2    2    2      Li   3   --   2.16937873E+01  2.12282133E+00 -3.35154464E-01  2.12263746E+00
  3    3    3      O    8   --   1.01480087E+02  9.25881070E+00  4.83011590E+00  7.25594834E+00
  4    4    4      O    8   --   1.01689212E+02  9.28491790E+00  8.32948943E+00  7.29571590E+00
  5    5    5      O    8   --   8.52114477E+01  9.21638959E+00  5.10581793E+00  7.25427958E+00
  6    6    6      O    8   --   1.11176242E+02  9.29045803E+00  8.74462401E+00  7.27508588E+00
  7    7    7      O    8   --   1.04819777E+02  9.28690859E+00  3.79546249E+00  7.31793696E+00
  8    8    8      O    8   --   8.77565979E+01  9.26836378E+00 -5.55824992E+00  7.27846891E+00
  9    9    9      O    8   --   9.89444028E+01  9.24182142E+00 -5.38703973E+00  7.25155861E+00
  10   10   10     O    8   --   9.86564396E+01  9.25580246E+00  2.77995269E+00  7.26871639E+00
  11   11   11     O    8   --   8.88177389E+01  9.35724714E+00 -4.62855763E-01  7.35364476E+00
  12   12   12     O    8   --   1.00136590E+02  9.26596687E+00 -3.23613745E+00  7.25997113E+00
  13   13   13     O    8   --   8.93116013E+01  9.30299628E+00 -2.17318691E+01  7.31871474E+00
  14   14   14     O    8   --   8.77222948E+01  9.33908870E+00 -1.45509916E+00  7.27160289E+00
  15   15   15     O    8   --   1.06878377E+02  9.25849978E+00 -1.88755065E+00  7.27102170E+00
  16   16   16     O    8   --   1.03200689E+02  9.30962483E+00  5.47388083E+00  7.31672030E+00
  17   17   17     O    8   --   8.50559531E+01  9.23820342E+00 -1.31955291E+00  7.26689485E+00
  18   18   18     O    8   --   9.51330602E+01  9.27386307E+00 -1.09887615E+01  7.27507223E+00
  19   19   19     O    8   --   1.07304235E+02  9.22918543E+00  2.65178548E-01  7.24778396E+00
  20   20   20     O    8   --   9.83771960E+01  9.31541969E+00 -8.94068940E-01  7.35372699E+00
  21   21   21     O    8   --   9.52801806E+01  9.26719646E+00  3.42188473E-01  7.27216564E+00
  22   22   22     O    8   --   9.07228462E+01  9.21612464E+00 -4.45042106E+00  7.24827645E+00
  23   23   23     O    8   --   8.36192581E+01  9.26575432E+00  7.38589490E+00  7.26877253E+00
  24   24   24     O    8   --   1.06721238E+02  9.24676589E+00 -1.09087817E+01  7.27045677E+00
  25   25   25     O    8   --   1.06704033E+02  9.25475218E+00  7.22358665E-01  7.27318523E+00
  26   26   26     O    8   --   8.38104436E+01  9.32176430E+00 -1.73174493E+01  7.27262248E+00
  27   27   27     O    8   --   1.06655231E+02  9.23072182E+00  1.76314299E+00  7.24746373E+00
  28   28   28     O    8   --   1.02645638E+02  9.25608607E+00 -1.08940528E+00  7.24362241E+00
  29   29   29     O    8   --   9.10298704E+01  9.41036615E+00  3.04561568E+00  7.38797004E+00
  30   30   30     Rb   37  --   1.79274802E+02  3.63304794E+01  2.00844628E+01  8.12634959E+00
  31   31   31     Rb   37  --   1.73472262E+02  3.53836757E+01  8.23996126E-01  8.11616503E+00
  32   32   32     Rb   37  --   1.75372231E+02  3.48609657E+01  2.80043667E+00  8.11192414E+00
  33   33   33     Ag   47  --   1.31809303E+02  5.79184448E+01 -4.30369598E+01  1.83035965E+01
  34   34   34     Ag   47  --   1.32707121E+02  4.70777416E+01 -7.97899606E+01  1.83025167E+01
  35   35   35     Sb   51  --   6.32529094E+01  4.66995041E+01  8.70653464E-01  1.19785019E+01
  36   36   36     Sb   51  --   6.30411522E+01  4.61960903E+01 -1.61438702E-01  1.19578338E+01
  37   37   37     Sb   51  --   6.22195398E+01  4.65249721E+01 -1.77930574E+00  1.19627048E+01
  38   38   38     Sb   51  --   6.15567828E+01  4.62796582E+01 -1.05823618E+00  1.19643422E+01
  39   39   39     Sb   51  --   6.31147094E+01  5.14778283E+01 -1.43297921E+00  1.19705837E+01
  40   40   40     Sb   51  --   6.21602444E+01  4.60543798E+01 -1.32856556E+00  1.19808567E+01
  41   41   41     Sb   51  --   6.18385604E+01  4.81848261E+01  3.65973557E+00  1.19787674E+01
  42   42   42     Sb   51  --   6.24759964E+01  4.68673324E+01  2.79728592E-01  1.19778095E+01
  43   43   43     Sb   51  --   6.29493687E+01  7.11787536E+01  1.77993161E+01  1.19835063E+01
  44   44   44     Tl   81  --   1.90753685E+02  8.88512713E+01 -2.67716587E+01  1.42472737E+01
  45   45   45     Tl   81  --   1.67014410E+02  1.31585227E+02  1.43334876E+02  1.41668887E+01
------------------------------------------------------------------------------------------------
  Sum                            4.37237191E+03  1.13618681E+03  1.93267624E-11  3.97999999E+02
```

The error bar is the root of the sum of the squares of the two changes in each element's mean. It covers the settings and the choice between these two functionals, and not the choice of how to divide space.

| Element | First run (e) | Lighter settings (e) | HSE06 (e) | ± |
| --- | --- | --- | --- | --- |
| Rb | +0.879 | +0.880 | +0.882 | 0.003 |
| Li | +0.878 | +0.878 | +0.874 | 0.004 |
| Tl | +0.761 | +0.762 | +0.793 | 0.031 |
| Ag | +0.681 | +0.681 | +0.697 | 0.016 |
| Sb | +3.014 | +3.014 | +3.027 | 0.013 |
| O | -1.274 | -1.274 | -1.282 | 0.008 |

Hirshfeld's rule divides space otherwise. It shares the density at each point among the atoms in proportion to their free, neutral densities, and usually gives smaller charges. Here it was applied to the smooth valence density of the first run.

```
* Integrated atomic properties
# Integrable properties 1 to 4
# Id   cp   ncp   Name  Z   mult     Volume            Pop             Lap          electrons
  1    1    1      Li   3   --   6.27962975E+01  2.91126151E+00  2.08476171E+00  2.87368681E+00
  2    2    2      Li   3   --   7.87898078E+01  2.87240886E+00  2.02316888E+00  2.83983315E+00
  3    3    3      O    8   --   6.22297677E+01  8.32546673E+00 -2.32732256E+00  6.33420492E+00
  4    4    4      O    8   --   5.99247932E+01  8.30527342E+00 -2.43512705E+00  6.31903880E+00
  5    5    5      O    8   --   5.44492995E+01  8.31033150E+00 -2.42731738E+00  6.31133499E+00
  6    6    6      O    8   --   6.47251701E+01  8.33493699E+00 -2.39490807E+00  6.33230776E+00
  7    7    7      O    8   --   6.17448865E+01  8.32118343E+00 -2.47327592E+00  6.33136269E+00
  8    8    8      O    8   --   5.55225274E+01  8.32018314E+00 -2.46240377E+00  6.32372756E+00
  9    9    9      O    8   --   6.04081422E+01  8.32779772E+00 -2.37862828E+00  6.31281570E+00
  10   10   10     O    8   --   6.22768943E+01  8.35910106E+00 -2.37782940E+00  6.32867833E+00
  11   11   11     O    8   --   5.52166124E+01  8.40174890E+00 -2.55341221E+00  6.35723145E+00
  12   12   12     O    8   --   6.00969458E+01  8.31940399E+00 -2.40520039E+00  6.31502047E+00
  13   13   13     O    8   --   5.59289573E+01  8.31505652E+00 -2.51557699E+00  6.32454087E+00
  14   14   14     O    8   --   5.59363874E+01  8.33152298E+00 -2.44098479E+00  6.32202070E+00
  15   15   15     O    8   --   6.32394128E+01  8.35542306E+00 -2.43731521E+00  6.31124543E+00
  16   16   16     O    8   --   6.10845270E+01  8.36266583E+00 -2.46682238E+00  6.33328516E+00
  17   17   17     O    8   --   5.45381632E+01  8.32126862E+00 -2.42261011E+00  6.32597164E+00
  18   18   18     O    8   --   6.02286316E+01  8.33732172E+00 -2.43111370E+00  6.31923318E+00
  19   19   19     O    8   --   6.52430894E+01  8.32086526E+00 -2.29918463E+00  6.33085312E+00
  20   20   20     O    8   --   5.71758684E+01  8.36615078E+00 -2.53275340E+00  6.35732235E+00
  21   21   21     O    8   --   5.95325535E+01  8.33245742E+00 -2.42166647E+00  6.32406870E+00
  22   22   22     O    8   --   5.75367515E+01  8.34047435E+00 -2.37537487E+00  6.31073717E+00
  23   23   23     O    8   --   5.35202734E+01  8.35792284E+00 -2.47273081E+00  6.31518948E+00
  24   24   24     O    8   --   6.33644888E+01  8.31949655E+00 -2.42539501E+00  6.31490075E+00
  25   25   25     O    8   --   6.36661682E+01  8.36735518E+00 -2.38539573E+00  6.33266732E+00
  26   26   26     O    8   --   5.35687633E+01  8.31711513E+00 -2.47891199E+00  6.31603286E+00
  27   27   27     O    8   --   6.35372256E+01  8.35815250E+00 -2.35162408E+00  6.31371044E+00
  28   28   28     O    8   --   6.25469063E+01  8.33680509E+00 -2.32573270E+00  6.32010008E+00
  29   29   29     O    8   --   5.45125563E+01  8.37434100E+00 -2.57514951E+00  6.36711655E+00
  30   30   30     Rb   37  --   2.24763776E+02  3.56716013E+01  1.99790905E+00  8.67489131E+00
  31   31   31     Rb   37  --   2.26783390E+02  3.55014385E+01  2.10746190E+00  8.70055770E+00
  32   32   32     Rb   37  --   2.27865459E+02  3.56744085E+01  2.09577820E+00  8.68969880E+00
  33   33   33     Ag   47  --   1.51236763E+02  4.50751364E+01  9.28116068E-01  1.86583450E+01
  34   34   34     Ag   47  --   1.52596312E+02  4.53544967E+01  9.25988424E-01  1.86539359E+01
  35   35   35     Sb   51  --   1.40660254E+02  4.86695563E+01  5.49892662E+00  1.42954801E+01
  36   36   36     Sb   51  --   1.44054729E+02  4.88156455E+01  5.76293520E+00  1.43132598E+01
  37   37   37     Sb   51  --   1.39716246E+02  4.88668463E+01  5.58889394E+00  1.43074226E+01
  38   38   38     Sb   51  --   1.37688608E+02  4.90020917E+01  5.57992221E+00  1.43148566E+01
  39   39   39     Sb   51  --   1.41605679E+02  4.86882229E+01  5.75017850E+00  1.43272784E+01
  40   40   40     Sb   51  --   1.36512022E+02  5.25182665E+01  5.58743983E+00  1.43230187E+01
  41   41   41     Sb   51  --   1.35984385E+02  4.90009058E+01  5.56307321E+00  1.43198556E+01
  42   42   42     Sb   51  --   1.36120265E+02  4.88176617E+01  5.71035089E+00  1.43335566E+01
  43   43   43     Sb   51  --   1.38145049E+02  4.86411354E+01  5.48786035E+00  1.43061075E+01
  44   44   44     Tl   81  --   2.03633036E+02  8.08293642E+01  1.19250509E+00  1.45989169E+01
  45   45   45     Tl   81  --   1.91664068E+02  7.84934138E+01  1.70849734E+00  1.46645790E+01
------------------------------------------------------------------------------------------------
  Sum                            4.37237191E+03  1.03054368E+03 -4.60866012E-10  3.97999999E+02
```

critic2 took 41.4 s, reading the grids included, with 16 threads (AMD EPYC).

| Element | Valence | Mean N | Hirshfeld charge (e) | Bader charge (e) |
| --- | --- | --- | --- | --- |
| Rb | 9 | 8.688 | +0.312 | +0.879 |
| Li | 3 | 2.857 | +0.143 | +0.878 |
| Tl | 15 | 14.632 | +0.368 | +0.761 |
| Ag | 19 | 18.656 | +0.344 | +0.681 |
| Sb | 15 | 14.316 | +0.684 | +3.014 |
| O | 6 | 6.326 | -0.326 | -1.274 |

The nominal charges are oxidation states that were assumed with the composition, and not calculated, so they need not be this structure's. Against them the mean Bader charges are Rb +0.88 for +1 (88%), Li +0.88 for +1 (88%), Tl +0.76 for +1 (76%), Ag +0.68 for +1 (68%), Sb +3.01 for +5 (60%) and O -1.27 for -2 (64%).

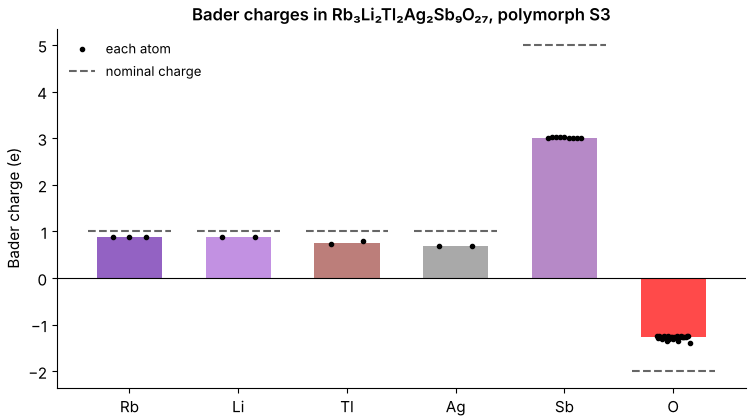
The Bader charge of each atom (dots) and each element's mean (bars), with the assumed nominal charges (dashed).

Neighbours are pairs with no third atom in the sphere that they span, and within 1.2 times either atom's nearest distance, with each distance scaled by the two covalent radii. A contact with under a fifth of the density of the densest one between the same elements is left out, as is one whose line dips twice. Along each pair's straight line the density of all electrons was interpolated, and its least value found. That lies close to the bond critical point of an unbent bond. It is low where closed shells touch, and higher where electrons are shared. Its place divides the distance into two radii.

| Pair | Distance (Å) | In the cell | Least density (e/Å³) | First radius (Å) | Second radius (Å) |
| --- | --- | --- | --- | --- | --- |
| Sb4–O12 | 1.938 | 1 | 0.916 | 0.99 | 0.95 |
| Sb3–O6 | 1.940 | 1 | 0.907 | 0.99 | 0.95 |
| Sb9–O24 | 1.950 | 1 | 0.885 | 1.01 | 0.94 |
| Sb1–O3 | 1.963 | 1 | 0.871 | 1.00 | 0.96 |
| Sb2–O6 | 1.968 | 1 | 0.840 | 1.02 | 0.94 |
| Sb5–O17 | 1.970 | 1 | 0.884 | 1.00 | 0.97 |
| Sb5–O12 | 1.974 | 1 | 0.840 | 1.01 | 0.97 |
| Sb7–O21 | 1.980 | 1 | 0.833 | 1.01 | 0.97 |
| Sb6–O15 | 1.983 | 1 | 0.830 | 1.01 | 0.97 |
| Sb1–O25 | 1.986 | 1 | 0.854 | 1.01 | 0.97 |
| Sb6–O18 | 1.986 | 1 | 0.805 | 1.01 | 0.97 |
| Sb3–O9 | 1.989 | 1 | 0.791 | 1.03 | 0.95 |
| Sb5–O26 | 1.989 | 1 | 0.848 | 1.01 | 0.97 |
| Sb4–O9 | 1.990 | 1 | 0.792 | 1.01 | 0.98 |
| Sb7–O23 | 1.993 | 1 | 0.839 | 1.02 | 0.98 |
| Sb8–O21 | 1.993 | 1 | 0.801 | 1.02 | 0.98 |
| Sb8–O24 | 1.993 | 1 | 0.803 | 1.02 | 0.98 |
| Sb9–O22 | 1.994 | 1 | 0.831 | 1.02 | 0.98 |
| Sb1–O7 | 1.995 | 1 | 0.838 | 1.02 | 0.98 |
| Sb6–O20 | 1.995 | 1 | 0.837 | 1.02 | 0.98 |
| Sb7–O18 | 1.997 | 1 | 0.781 | 1.02 | 0.98 |
| Sb9–O4 | 1.999 | 1 | 0.828 | 1.02 | 0.98 |
| Sb3–O13 | 2.001 | 1 | 0.818 | 1.02 | 0.98 |
| Sb7–O16 | 2.001 | 1 | 0.825 | 1.02 | 0.98 |
| Sb2–O17 | 2.003 | 1 | 0.821 | 1.02 | 0.98 |
| Sb4–O23 | 2.003 | 1 | 0.817 | 1.02 | 0.98 |
| Sb8–O8 | 2.003 | 1 | 0.820 | 1.02 | 0.98 |
| Sb4–O16 | 2.004 | 1 | 0.819 | 1.02 | 0.98 |
| Sb2–O8 | 2.006 | 1 | 0.818 | 1.02 | 0.98 |
| Sb8–O1 | 2.006 | 1 | 0.810 | 1.02 | 0.98 |
| Sb2–O3 | 2.009 | 1 | 0.781 | 1.02 | 0.98 |
| Sb2–O1 | 2.010 | 1 | 0.809 | 1.03 | 0.98 |
| Sb3–O4 | 2.010 | 1 | 0.803 | 1.03 | 0.98 |
| Sb8–O26 | 2.013 | 1 | 0.808 | 1.03 | 0.99 |
| Sb4–O14 | 2.014 | 1 | 0.798 | 1.03 | 0.99 |
| Sb5–O15 | 2.014 | 1 | 0.769 | 1.03 | 0.99 |
| Sb9–O27 | 2.014 | 1 | 0.759 | 1.03 | 0.99 |
| Sb2–O10 | 2.016 | 1 | 0.775 | 1.03 | 0.99 |
| Sb6–O13 | 2.018 | 1 | 0.791 | 1.03 | 0.99 |
| Sb6–O2 | 2.022 | 1 | 0.786 | 1.03 | 0.99 |
| Sb7–O25 | 2.022 | 1 | 0.786 | 1.03 | 0.99 |
| Sb8–O19 | 2.022 | 1 | 0.776 | 1.03 | 0.99 |
| Sb3–O20 | 2.026 | 1 | 0.778 | 1.03 | 0.99 |
| Sb7–O5 | 2.026 | 1 | 0.784 | 1.03 | 0.99 |
| Sb9–O11 | 2.027 | 1 | 0.774 | 1.03 | 0.99 |
| Sb6–O22 | 2.029 | 1 | 0.773 | 1.03 | 0.99 |
| Sb1–O27 | 2.031 | 1 | 0.732 | 1.04 | 1.00 |
| Sb3–O11 | 2.032 | 1 | 0.770 | 1.04 | 1.00 |
| Sb5–O10 | 2.032 | 1 | 0.765 | 1.04 | 1.00 |
| Sb1–O14 | 2.033 | 1 | 0.765 | 1.04 | 1.00 |
| Sb5–O19 | 2.038 | 1 | 0.758 | 1.04 | 1.00 |
| Sb1–O5 | 2.039 | 1 | 0.763 | 1.04 | 1.00 |
| Sb4–O7 | 2.042 | 1 | 0.747 | 1.04 | 1.00 |
| Sb9–O2 | 2.047 | 1 | 0.744 | 1.04 | 1.00 |
| Tl1–O10 | 2.317 | 1 | 0.416 | 1.23 | 1.09 |
| Tl2–O11 | 2.657 | 1 | 0.209 | 1.41 | 1.25 |
| Ag1–O20 | 2.396 | 1 | 0.296 | 1.25 | 1.15 |
| Ag2–O7 | 2.490 | 1 | 0.244 | 1.29 | 1.20 |
| Ag1–O21 | 2.519 | 1 | 0.231 | 1.31 | 1.21 |
| Ag2–O15 | 2.532 | 1 | 0.226 | 1.32 | 1.22 |
| Ag1–O3 | 2.569 | 1 | 0.207 | 1.34 | 1.23 |
| Li2–O18 | 1.855 | 1 | 0.268 | 0.70 | 1.15 |
| Li1–O27 | 1.858 | 1 | 0.266 | 0.71 | 1.15 |
| Li1–O9 | 1.865 | 1 | 0.262 | 0.71 | 1.16 |
| Li2–O27 | 1.909 | 1 | 0.230 | 0.71 | 1.20 |
| Li1–O11 | 1.917 | 1 | 0.228 | 0.71 | 1.21 |
| Li1–O14 | 1.919 | 1 | 0.228 | 0.71 | 1.21 |
| Li2–O5 | 1.963 | 1 | 0.202 | 0.73 | 1.24 |
| Li2–O2 | 1.986 | 1 | 0.189 | 0.73 | 1.25 |
| Ag1–Ag2 | 2.968 | 1 | 0.151 | 1.48 | 1.48 |
| Tl2–Ag1 | 3.103 | 1 | 0.146 | 1.58 | 1.52 |
| Tl2–Ag2 | 3.122 | 1 | 0.141 | 1.59 | 1.53 |
| Rb2–O17 | 2.719 | 1 | 0.146 | 1.44 | 1.28 |
| Rb1–O20 | 2.724 | 1 | 0.150 | 1.44 | 1.28 |
| Rb1–O1 | 2.736 | 1 | 0.142 | 1.45 | 1.29 |
| Rb1–O4 | 2.746 | 1 | 0.142 | 1.46 | 1.29 |
| Rb3–O7 | 2.747 | 1 | 0.140 | 1.46 | 1.29 |
| Rb2–O25 | 2.767 | 1 | 0.133 | 1.47 | 1.30 |
| Rb2–O14 | 2.819 | 1 | 0.119 | 1.49 | 1.32 |
| Rb3–O26 | 2.827 | 1 | 0.115 | 1.50 | 1.33 |
| Rb3–O23 | 2.877 | 1 | 0.105 | 1.52 | 1.35 |
| Rb1–O23 | 2.881 | 1 | 0.110 | 1.53 | 1.35 |
| Rb2–O16 | 2.940 | 1 | 0.093 | 1.56 | 1.38 |
| Rb3–O4 | 2.977 | 1 | 0.088 | 1.58 | 1.40 |
| Rb3–O8 | 2.999 | 1 | 0.081 | 1.59 | 1.41 |
| Rb3–O5 | 3.011 | 1 | 0.081 | 1.60 | 1.42 |
| Rb1–O9 | 3.040 | 1 | 0.086 | 1.58 | 1.46 |
| Rb2–O22 | 3.069 | 1 | 0.073 | 1.63 | 1.44 |
| Rb3–O16 | 3.091 | 1 | 0.068 | 1.64 | 1.45 |
| Rb2–O13 | 3.207 | 1 | 0.056 | 1.67 | 1.54 |
| Rb2–O8 | 3.262 | 1 | 0.047 | 1.70 | 1.57 |
| Rb2–O5 | 3.268 | 1 | 0.047 | 1.70 | 1.57 |
| Rb1–O22 | 3.304 | 1 | 0.045 | 1.72 | 1.59 |
| Rb1–O19 | 3.349 | 1 | 0.041 | 1.74 | 1.61 |
| Li1–Tl1 | 2.766 | 1 | 0.071 | 0.89 | 1.88 |
| Li2–Tl1 | 2.809 | 1 | 0.061 | 0.93 | 1.88 |
| Rb2–Tl1 | 3.615 | 1 | 0.052 | 1.74 | 1.88 |
| Rb1–Tl1 | 3.755 | 1 | 0.039 | 1.80 | 1.95 |
| Rb1–Li1 | 3.024 | 1 | 0.032 | 1.94 | 1.09 |
| Rb2–Rb3 | 3.580 | 1 | 0.033 | 1.79 | 1.79 |
| Rb1–Rb3 | 3.860 | 1 | 0.021 | 1.93 | 1.93 |

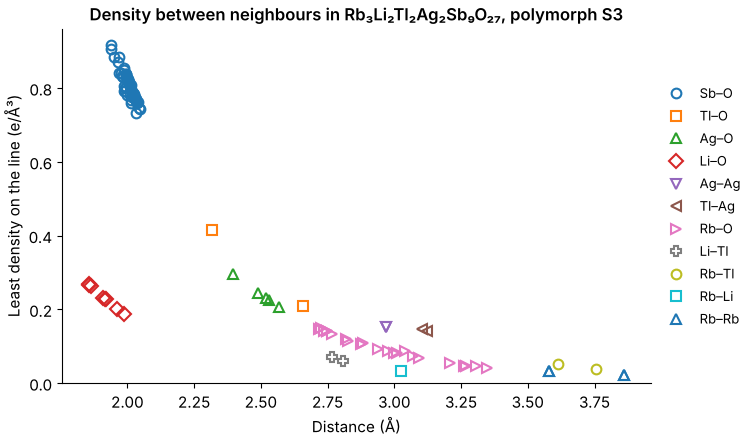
The least electron density on the straight line between each pair of neighbours, against their distance.

This is the density in e/Å³ along the densest contact of each pair of elements, against the share of the way from the first atom to the second.

| Share | Sb–O, 1.94 Å | Tl–O, 2.32 Å | Ag–O, 2.40 Å | Li–O, 1.85 Å | Ag–Ag, 2.97 Å | Tl–Ag, 3.10 Å | Rb–O, 2.72 Å | Li–Tl, 2.77 Å | Rb–Tl, 3.61 Å | Rb–Li, 3.02 Å | Rb–Rb, 3.58 Å |
| --- | --- | --- | --- | --- | --- | --- | --- | --- | --- | --- | --- |
| 0.15 | 38.7 | 41 | 19.8 | 4.7 | 14.1 | 16.6 | 11.9 | 1.26 | 3.74 | 7.24 | 3.83 |
| 0.20 | 25.4 | 16.9 | 12.5 | 1.89 | 6.58 | 6.5 | 3.69 | 0.363 | 1.88 | 2.84 | 1.92 |
| 0.25 | 14.1 | 8.48 | 6.44 | 0.817 | 2.65 | 2.49 | 2.15 | 0.127 | 0.945 | 1.68 | 0.972 |
| 0.30 | 6.74 | 4.08 | 3 | 0.412 | 1.1 | 1.05 | 1.3 | 0.0747 | 0.433 | 0.941 | 0.448 |
| 0.35 | 3.18 | 1.99 | 1.4 | 0.281 | 0.509 | 0.512 | 0.741 | 0.0745 | 0.193 | 0.494 | 0.198 |
| 0.40 | 1.67 | 1.04 | 0.703 | 0.278 | 0.272 | 0.285 | 0.407 | 0.0962 | 0.0914 | 0.252 | 0.088 |
| 0.45 | 1.09 | 0.612 | 0.405 | 0.351 | 0.178 | 0.184 | 0.233 | 0.137 | 0.0558 | 0.13 | 0.0443 |
| 0.50 | 0.921 | 0.443 | 0.303 | 0.489 | 0.151 | 0.148 | 0.16 | 0.203 | 0.0539 | 0.0713 | 0.0329 |
| 0.55 | 0.965 | 0.421 | 0.314 | 0.715 | 0.177 | 0.159 | 0.157 | 0.317 | 0.0776 | 0.0444 | 0.0442 |
| 0.60 | 1.19 | 0.52 | 0.418 | 1.08 | 0.271 | 0.229 | 0.22 | 0.524 | 0.135 | 0.0337 | 0.0878 |
| 0.65 | 1.6 | 0.766 | 0.652 | 1.64 | 0.507 | 0.413 | 0.371 | 0.934 | 0.257 | 0.0318 | 0.197 |
| 0.70 | 2.25 | 1.25 | 1.11 | 2.49 | 1.1 | 0.89 | 0.684 | 1.86 | 0.53 | 0.0394 | 0.448 |
| 0.75 | 3.22 | 2.09 | 1.94 | 3.74 | 2.64 | 2.16 | 1.33 | 4.17 | 1.24 | 0.0745 | 0.973 |
| 0.80 | 4.55 | 3.49 | 3.35 | 5.42 | 6.58 | 5.59 | 2.55 | 9.83 | 3.44 | 0.228 | 1.92 |
| 0.85 | 6.22 | 5.48 | 5.47 | 7.54 | 14.1 | 12.9 | 4.68 | 22.8 | 10.5 | 0.873 | 3.84 |

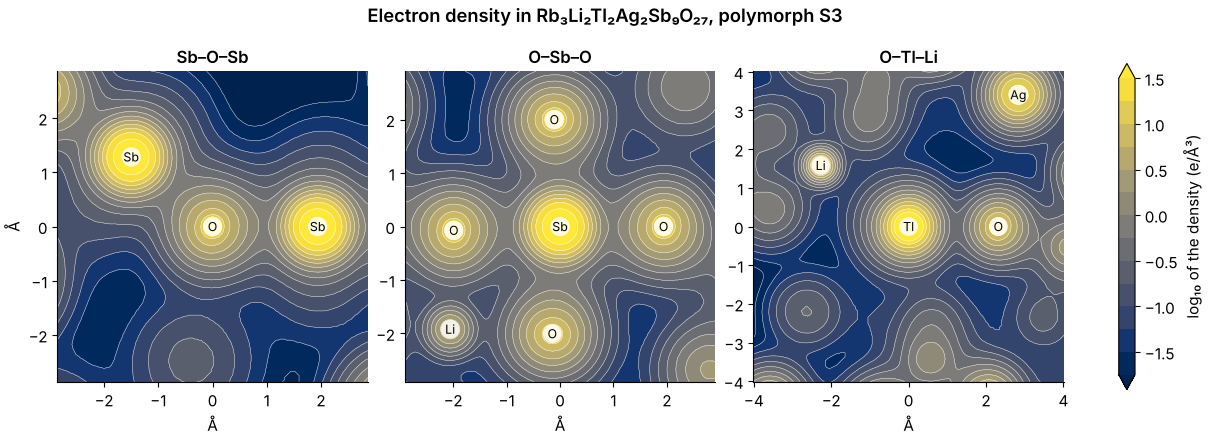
The density of all electrons in planes through Sb–O–Sb, O–Sb–O and O–Tl–Li, with contours a quarter of a decade apart. Atoms within 0.35 Å of a plane are labelled.

The electron localisation function, ELF, is near 1 where electrons pair, 0.5 in a uniform gas, and near 0 between closed shells. It was found from the smooth valence orbitals on a grid of 50×54×64 points, so it is only qualitative near a nucleus, and means nothing inside the cores. These are its values along the same lines.

| Share | Sb–O | Tl–O | Ag–O | Li–O | Ag–Ag | Tl–Ag | Rb–O | Li–Tl | Rb–Tl | Rb–Li | Rb–Rb |
| --- | --- | --- | --- | --- | --- | --- | --- | --- | --- | --- | --- |
| 0.25 | 0.04 | 0.14 | 0.61 | 0.55 | 0.53 | 0.25 | 0.89 | 0.03 | 0.88 | 0.89 | 0.88 |
| 0.30 | 0.12 | 0.16 | 0.53 | 0.19 | 0.40 | 0.37 | 0.88 | 0.01 | 0.79 | 0.88 | 0.81 |
| 0.35 | 0.21 | 0.24 | 0.38 | 0.02 | 0.27 | 0.39 | 0.82 | 0.04 | 0.54 | 0.82 | 0.64 |
| 0.40 | 0.28 | 0.29 | 0.22 | 0.08 | 0.18 | 0.31 | 0.61 | 0.22 | 0.14 | 0.68 | 0.26 |
| 0.45 | 0.32 | 0.23 | 0.11 | 0.33 | 0.11 | 0.21 | 0.23 | 0.46 | 0.03 | 0.38 | 0.03 |
| 0.50 | 0.38 | 0.15 | 0.08 | 0.61 | 0.08 | 0.12 | 0.06 | 0.52 | 0.04 | 0.12 | 0.01 |
| 0.55 | 0.51 | 0.18 | 0.14 | 0.79 | 0.11 | 0.11 | 0.06 | 0.50 | 0.17 | 0.03 | 0.02 |
| 0.60 | 0.67 | 0.38 | 0.40 | 0.86 | 0.17 | 0.16 | 0.26 | 0.49 | 0.38 | 0.01 | 0.27 |
| 0.65 | 0.77 | 0.65 | 0.70 | 0.87 | 0.27 | 0.25 | 0.63 | 0.46 | 0.43 | 0.01 | 0.64 |
| 0.70 | 0.80 | 0.80 | 0.84 | 0.87 | 0.39 | 0.36 | 0.82 | 0.34 | 0.45 | 0.01 | 0.81 |
| 0.75 | 0.77 | 0.84 | 0.87 | 0.85 | 0.52 | 0.50 | 0.88 | 0.20 | 0.39 | 0.00 | 0.88 |

| Pair | Mean ELF where the density is least |
| --- | --- |
| Sb–O | 0.39 |
| Tl–O | 0.12 |
| Ag–O | 0.08 |
| Li–O | 0.02 |
| Ag–Ag | 0.08 |
| Tl–Ag | 0.11 |
| Rb–O | 0.03 |
| Li–Tl | 0.02 |
| Rb–Tl | 0.03 |
| Rb–Li | 0.01 |
| Rb–Rb | 0.01 |

Its maxima above 0.6 that lie over 0.45 Å from every nucleus mark bonding pairs, lone pairs, or the closed outer shell of an anion or a cation. One this close to a heavy atom can lie inside its core. In a void with almost no density the function is unreliable. Those over 0.5 Å beyond the nearest atom's covalent radius aren't listed. This is the highest beside each site.

| Nearest site | ELF | Fractional position | Distance (Å) | Next nearest | Its distance (Å) |
| --- | --- | --- | --- | --- | --- |
| Rb1 | 0.90 | 0.180 0.296 0.688 | 0.76 | O20 | 2.46 |
| Rb2 | 0.90 | 0.480 0.870 0.000 | 0.74 | O17 | 2.36 |
| Rb3 | 0.90 | 0.500 0.426 0.984 | 0.74 | O7 | 2.42 |
| O7 | 0.89 | 0.740 0.574 0.047 | 0.61 | Rb3 | 2.20 |
| O26 | 0.89 | 0.400 0.519 0.172 | 0.59 | Sb5 | 2.24 |
| O20 | 0.89 | 0.920 0.185 0.625 | 0.56 | Sb6 | 2.17 |
| O25 | 0.89 | 0.740 0.926 0.047 | 0.60 | Rb2 | 2.21 |
| O22 | 0.89 | 0.560 0.778 0.766 | 0.59 | Sb6 | 2.24 |
| O23 | 0.89 | 0.220 0.407 0.016 | 0.62 | Sb7 | 2.27 |
| O17 | 0.89 | 0.400 0.870 0.172 | 0.58 | Rb2 | 2.26 |
| O14 | 0.89 | 0.200 0.741 0.016 | 0.62 | Sb4 | 2.23 |
| O5 | 0.89 | 0.220 0.074 0.000 | 0.63 | Sb7 | 2.36 |
| O1 | 0.89 | 0.280 0.259 0.500 | 0.57 | Sb8 | 2.19 |
| O8 | 0.89 | 0.380 0.185 0.172 | 0.64 | Sb8 | 2.28 |
| O16 | 0.89 | 0.740 0.241 0.016 | 0.63 | Sb4 | 2.31 |
| O4 | 0.89 | 0.480 0.370 0.672 | 0.62 | Sb9 | 2.21 |
| O19 | 0.88 | 0.180 0.537 0.422 | 0.56 | Sb5 | 2.16 |
| O10 | 0.88 | 0.180 0.833 0.422 | 0.56 | Sb5 | 2.14 |
| O2 | 0.88 | 0.940 0.852 0.641 | 0.65 | Li2 | 1.43 |
| O12 | 0.88 | 0.080 0.648 0.234 | 0.57 | Sb5 | 2.12 |
| O11 | 0.88 | 0.920 0.537 0.656 | 0.62 | Li1 | 1.34 |
| O13 | 0.88 | 0.560 0.093 0.781 | 0.68 | Sb3 | 2.33 |
| O15 | 0.88 | 0.620 0.907 0.438 | 0.57 | Sb6 | 2.09 |
| O21 | 0.88 | 0.060 0.315 0.234 | 0.61 | Sb7 | 2.13 |
| O6 | 0.88 | 0.600 0.130 0.453 | 0.58 | Sb3 | 2.03 |
| O3 | 0.88 | 0.060 0.870 0.250 | 0.54 | Sb2 | 2.14 |
| O24 | 0.88 | 0.620 0.463 0.438 | 0.64 | Sb9 | 2.15 |
| O9 | 0.88 | 0.900 0.463 0.812 | 0.59 | Li1 | 1.28 |
| O27 | 0.88 | 0.900 0.685 0.828 | 0.60 | Li1 | 1.28 |
| O18 | 0.87 | 0.920 0.019 0.812 | 0.56 | Li2 | 1.29 |
| Ag1 | 0.63 | 0.940 0.130 0.344 | 0.55 | O21 | 2.04 |
| Ag2 | 0.63 | 0.740 0.667 0.344 | 0.53 | O24 | 2.14 |

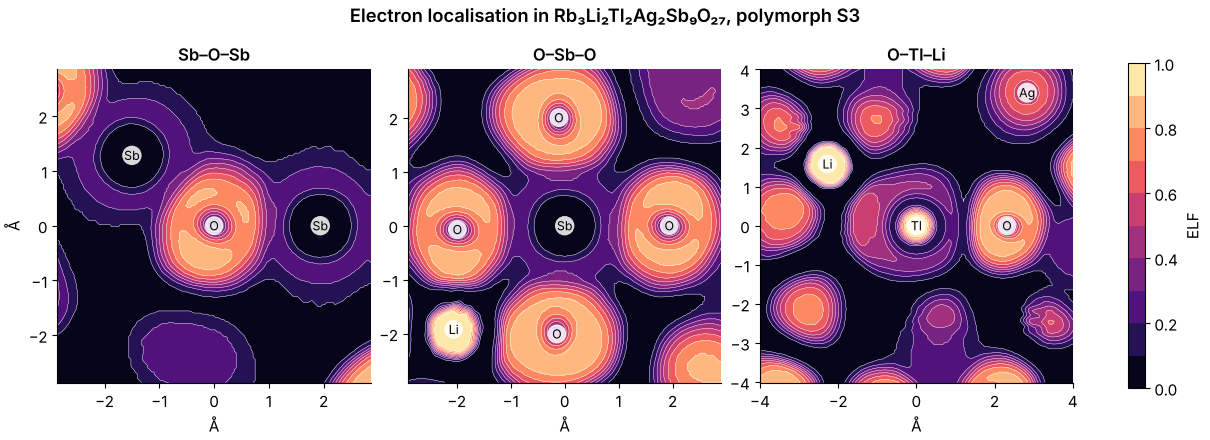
The electron localisation function of the valence electrons in planes through Sb–O–Sb, O–Sb–O and O–Tl–Li. Atoms within 0.35 Å of a plane are labelled, and values inside their cores mean nothing. Any specks or ragged edges where the density is low are numerical noise.

VASP averages an electron's electrostatic energy in the smooth density over a small sphere round each nucleus. Between atoms of one element, a lower energy tends to bind the core electrons more tightly. It isn't a core level, which also feels exchange and correlation, and the true shape of the atom's own shells inside its sphere. So calculated core levels can split by more or less. These are VASP's values in eV, with the atoms in order of atomic number.

```
 average (electrostatic) potential at core
       1 -39.6567       2 -39.8232       3-119.6873       4-120.0696       5-119.7167
       6-119.9753       7-119.9652       8-119.4095       9-120.0006      10-119.5896
      11-119.4536      12-119.8996      13-120.0040      14-119.4014      15-120.1614
      16-119.9863      17-119.5508      18-119.9096      19-119.6223      20-119.4025
      21-119.7903      22-119.9933      23-119.5680      24-120.0832      25-119.6940
      26-119.5959      27-119.9627      28-119.7931      29-119.6227      30 -56.1581
      31 -55.9304      32 -56.0588      33 -93.6520      34 -93.6861      35 -89.1926
      36 -88.9095      37 -89.1306      38 -89.0273      39 -88.9181      40 -89.1770
      41 -89.0726      42 -88.9302      43 -89.2155      44 -54.4786      45 -53.5410
```

| Site | Energy at the core (eV) | Below the element's mean (eV) | Madelung potential of the Bader charges (V) | Of the nominal charges (V) |
| --- | --- | --- | --- | --- |
| Rb1 | -56.158 | +0.11 | -8.68 | -12.18 |
| Rb2 | -55.930 | -0.12 | -9.18 | -12.87 |
| Rb3 | -56.059 | +0.01 | -9.23 | -12.88 |
| Li1 | -39.657 | -0.08 | -10.50 | -13.43 |
| Li2 | -39.823 | +0.08 | -10.84 | -13.78 |
| Tl1 | -54.479 | +0.47 | -7.73 | -12.37 |
| Tl2 | -53.541 | -0.47 | -9.34 | -13.10 |
| Ag1 | -93.652 | -0.02 | -9.23 | -14.01 |
| Ag2 | -93.686 | +0.02 | -9.20 | -13.87 |
| Sb1 | -89.193 | +0.13 | -29.66 | -47.90 |
| Sb2 | -88.909 | -0.15 | -31.00 | -49.80 |
| Sb3 | -89.131 | +0.07 | -30.32 | -48.62 |
| Sb4 | -89.027 | -0.04 | -30.15 | -48.47 |
| Sb5 | -88.918 | -0.15 | -30.94 | -49.80 |
| Sb6 | -89.177 | +0.11 | -30.09 | -48.42 |
| Sb7 | -89.073 | +0.01 | -29.92 | -48.28 |
| Sb8 | -88.930 | -0.13 | -30.49 | -49.27 |
| Sb9 | -89.216 | +0.15 | -29.70 | -47.83 |
| O1 | -119.687 | -0.09 | +15.11 | +24.88 |
| O2 | -120.070 | +0.30 | +16.18 | +25.79 |
| O3 | -119.717 | -0.06 | +15.67 | +26.40 |
| O4 | -119.975 | +0.20 | +16.36 | +26.46 |
| O5 | -119.965 | +0.19 | +17.32 | +26.75 |
| O6 | -119.409 | -0.36 | +16.07 | +26.67 |
| O7 | -120.001 | +0.23 | +15.38 | +25.33 |
| O8 | -119.590 | -0.18 | +15.19 | +24.63 |
| O9 | -119.454 | -0.32 | +18.16 | +28.06 |
| O10 | -119.900 | +0.13 | +14.55 | +24.11 |
| O11 | -120.004 | +0.23 | +16.93 | +26.26 |
| O12 | -119.401 | -0.37 | +15.98 | +26.63 |
| O13 | -120.161 | +0.39 | +15.99 | +26.05 |
| O14 | -119.986 | +0.21 | +17.60 | +27.16 |
| O15 | -119.551 | -0.22 | +15.43 | +25.99 |
| O16 | -119.910 | +0.14 | +15.85 | +25.56 |
| O17 | -119.622 | -0.15 | +14.96 | +24.75 |
| O18 | -119.403 | -0.37 | +17.87 | +27.83 |
| O19 | -119.790 | +0.02 | +14.90 | +24.35 |
| O20 | -119.993 | +0.22 | +15.17 | +25.12 |
| O21 | -119.568 | -0.21 | +15.99 | +26.62 |
| O22 | -120.083 | +0.31 | +16.14 | +26.37 |
| O23 | -119.694 | -0.08 | +16.06 | +25.95 |
| O24 | -119.596 | -0.18 | +16.07 | +26.85 |
| O25 | -119.963 | +0.19 | +15.37 | +25.50 |
| O26 | -119.793 | +0.02 | +14.93 | +24.80 |
| O27 | -119.623 | -0.15 | +19.36 | +29.07 |

The Madelung potentials are Ewald sums over point charges at the other nuclei. A higher one binds electrons more tightly, but it leaves out the atom's own charge and the shapes of its neighbours, so it need not follow small shifts. Their energy, E = ½ Σ qV, is -16.04 eV per atom with the Bader charges and -41.32 with the nominal ones.

## Thermal expansion and heat capacity of polymorph S3

The phonons here are calculated in the learned interatomic potential that was used for the structure search.

A harmonic crystal doesn't expand. A real one does because its frequencies change with strain, so that straining it can lower the phonons' free energy at the cost of some elastic energy. Two routes are taken. The first expands to first order about the static structure, which gives every direction. The second finds the least of the free energy over several volumes, which also gives the bulk modulus against temperature, but it keeps the static shape of the cell at each volume. Neither includes the change of frequency that the phonons' own amplitudes bring.

### Polymorph S3

The structure (P1, 45 atoms) was taken from DFT and relaxed again in the learned potential, since phonons need a structure at rest in the forces that are used. Its volume went from 14.398 to 14.169 Å³ per atom, a change of −1.6%, and the furthest that an atom moved within the cell was 0.046 Å. The conventional cell is then a = 8.070, b = 9.011 and c = 10.104 Å, with α = 105.7°, β = 91.4° and γ = 114.2°.

The force constants come from moving each of the 45 atoms of the primitive cell by ±0.02 Å along three axes, in a supercell of 3060 atoms whose shortest repeat is 36.8 Å. On a mesh of 8×8×6 wave vectors, which avoids Γ, the frequencies reach 25.52 THz and average 10.83 THz. The lowest is 0.14 THz, so none on this mesh is imaginary.

The softest interpolated modes were calculated again in supercells that hold their wave vectors, which are given in the conventional cell's reciprocal axes.

| q | Atoms in the supercell | Lowest mode as interpolated (THz) | Calculated directly (THz) |
| --- | --- | --- | --- |
| (0, 0, 1/6) | 270 | 0.30i | 0.42 |
| (1/5, 0, 0) | 225 | 0.55i | 0.54 |

The mesh's modes are spread as follows, per atom of the crystal. Each mode is divided among the elements by their shares of its kinetic energy.

| Frequency (THz) | All | Li | O | Rb | Ag | Sb | Tl |
| --- | --- | --- | --- | --- | --- | --- | --- |
| 0.00 to 0.85 | 0.0177 | 0.0000 | 0.0017 | 0.0010 | 0.0034 | 0.0042 | 0.0074 |
| 0.85 to 1.70 | 0.1697 | 0.0003 | 0.0071 | 0.0304 | 0.0495 | 0.0161 | 0.0663 |
| 1.70 to 2.55 | 0.1876 | 0.0005 | 0.0135 | 0.0521 | 0.0504 | 0.0333 | 0.0378 |
| 2.55 to 3.40 | 0.1793 | 0.0007 | 0.0192 | 0.0792 | 0.0191 | 0.0490 | 0.0120 |
| 3.40 to 4.25 | 0.1534 | 0.0008 | 0.0305 | 0.0276 | 0.0082 | 0.0809 | 0.0053 |
| 4.25 to 5.10 | 0.1094 | 0.0005 | 0.0195 | 0.0056 | 0.0013 | 0.0803 | 0.0022 |
| 5.10 to 5.95 | 0.0627 | 0.0007 | 0.0219 | 0.0016 | 0.0003 | 0.0376 | 0.0008 |
| 5.95 to 6.80 | 0.0931 | 0.0010 | 0.0480 | 0.0012 | 0.0002 | 0.0422 | 0.0005 |
| 6.80 to 7.66 | 0.1396 | 0.0020 | 0.0944 | 0.0004 | 0.0003 | 0.0423 | 0.0003 |
| 7.66 to 8.51 | 0.1197 | 0.0037 | 0.0840 | 0.0002 | 0.0001 | 0.0315 | 0.0002 |
| 8.51 to 9.36 | 0.1265 | 0.0032 | 0.0936 | 0.0001 | 0.0001 | 0.0294 | 0.0001 |
| 9.36 to 10.21 | 0.0991 | 0.0023 | 0.0687 | 0.0001 | 0.0001 | 0.0277 | 0.0001 |
| 10.21 to 11.06 | 0.1084 | 0.0045 | 0.0779 | 0.0001 | 0.0001 | 0.0258 | 0.0001 |
| 11.06 to 11.91 | 0.1008 | 0.0038 | 0.0809 | 0.0000 | 0.0000 | 0.0159 | 0.0001 |
| 11.91 to 12.76 | 0.0934 | 0.0051 | 0.0770 | 0.0000 | 0.0000 | 0.0112 | 0.0000 |
| 12.76 to 13.61 | 0.0896 | 0.0065 | 0.0774 | 0.0000 | 0.0000 | 0.0056 | 0.0000 |
| 13.61 to 14.46 | 0.0981 | 0.0065 | 0.0859 | 0.0000 | 0.0000 | 0.0057 | 0.0000 |
| 14.46 to 15.31 | 0.1522 | 0.0106 | 0.1307 | 0.0000 | 0.0000 | 0.0108 | 0.0000 |
| 15.31 to 16.16 | 0.1310 | 0.0177 | 0.1045 | 0.0000 | 0.0000 | 0.0088 | 0.0000 |
| 16.16 to 17.01 | 0.1223 | 0.0102 | 0.1034 | 0.0000 | 0.0000 | 0.0087 | 0.0000 |
| 17.01 to 17.86 | 0.1388 | 0.0187 | 0.1116 | 0.0000 | 0.0000 | 0.0084 | 0.0000 |
| 17.86 to 18.71 | 0.1531 | 0.0178 | 0.1282 | 0.0000 | 0.0000 | 0.0070 | 0.0000 |
| 18.71 to 19.56 | 0.1103 | 0.0124 | 0.0915 | 0.0000 | 0.0000 | 0.0064 | 0.0000 |
| 19.56 to 20.41 | 0.0421 | 0.0023 | 0.0367 | 0.0000 | 0.0000 | 0.0030 | 0.0000 |
| 20.41 to 21.27 | 0.0021 | 0.0001 | 0.0017 | 0.0000 | 0.0000 | 0.0003 | 0.0000 |
| 21.27 to 22.12 | 0.0402 | 0.0003 | 0.0381 | 0.0000 | 0.0000 | 0.0018 | 0.0000 |
| 22.12 to 22.97 | 0.0487 | 0.0003 | 0.0466 | 0.0000 | 0.0000 | 0.0019 | 0.0000 |
| 22.97 to 23.82 | 0.0604 | 0.0005 | 0.0576 | 0.0000 | 0.0000 | 0.0023 | 0.0000 |
| 23.82 to 24.67 | 0.0307 | 0.0003 | 0.0293 | 0.0000 | 0.0000 | 0.0011 | 0.0000 |
| 24.67 to 25.52 | 0.0200 | 0.0001 | 0.0190 | 0.0000 | 0.0000 | 0.0009 | 0.0000 |

#### Heat capacity and entropy

With x = hν/kT, a mode adds k·x²eˣ/(eˣ − 1)² to the heat capacity, k[x/(eˣ − 1) − ln(1 − e⁻ˣ)] to the entropy, and hν/2 + kT ln(1 − e⁻ˣ) to the free energy. These are averaged over the mesh, and given per atom. The mean square frequency is 160.21 THz², which corresponds to a Debye temperature of (h/k)·√(5⟨ν²⟩/3) = 784 K.

| T (K) | Free energy (meV) | Energy (meV) | Entropy (k) | Cv (k) | Cv (J/(g K)) |
| --- | --- | --- | --- | --- | --- |
| 0 | 67.16 | 67.16 | 0.0000 | 0.0000 | 0.0000 |
| 30 | 67.05 | 67.40 | 0.1339 | 0.2664 | 0.0411 |
| 40 | 66.90 | 67.68 | 0.2280 | 0.3919 | 0.0605 |
| 50 | 66.66 | 68.07 | 0.3279 | 0.5061 | 0.0782 |
| 75 | 65.68 | 69.44 | 0.5822 | 0.7601 | 0.1174 |
| 100 | 64.15 | 71.33 | 0.8332 | 0.9942 | 0.1536 |
| 125 | 62.09 | 73.72 | 1.0792 | 1.2172 | 0.1880 |
| 150 | 59.51 | 76.57 | 1.3199 | 1.4264 | 0.2203 |
| 200 | 52.81 | 83.52 | 1.7816 | 1.7868 | 0.2760 |
| 250 | 44.20 | 91.84 | 2.2115 | 2.0631 | 0.3186 |
| 300 | 33.81 | 101.19 | 2.6066 | 2.2673 | 0.3502 |
| 350 | 21.79 | 111.30 | 2.9680 | 2.4175 | 0.3734 |
| 400 | 8.28 | 121.97 | 3.2985 | 2.5290 | 0.3906 |
| 450 | −6.60 | 133.06 | 3.6014 | 2.6129 | 0.4035 |
| 500 | −22.72 | 144.46 | 3.8802 | 2.6772 | 0.4135 |
| 600 | −58.35 | 167.95 | 4.3769 | 2.7669 | 0.4273 |
| 700 | −97.97 | 192.06 | 4.8080 | 2.8245 | 0.4362 |
| 800 | −141.07 | 216.57 | 5.1879 | 2.8635 | 0.4422 |
| 900 | −187.26 | 241.37 | 5.5268 | 2.8909 | 0.4465 |
| 1000 | −236.23 | 266.38 | 5.8325 | 2.9109 | 0.4496 |

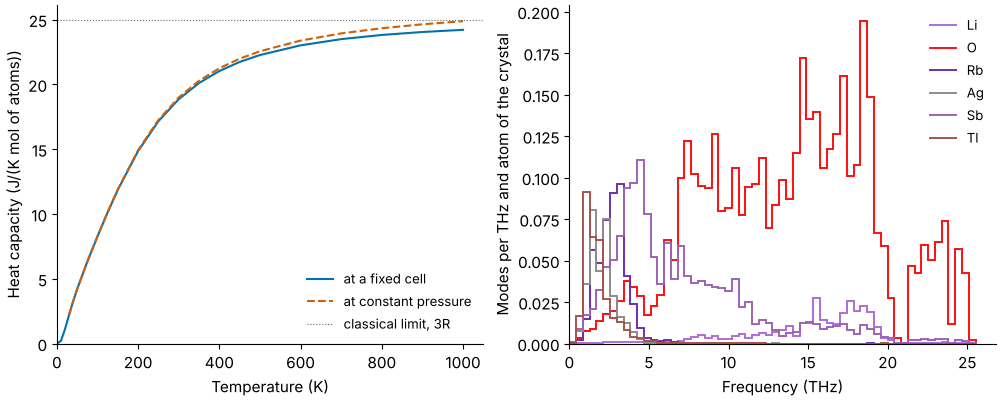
The lattice's heat capacity in S3 (left), and the density of the phonons from which it comes, divided among the elements by their shares of each mode's kinetic energy (right).

#### Stiffness

The cell was strained by ±0.6% in each of the six Voigt directions, with shears as engineering strains, and its atoms were relaxed each time. x, y and z are the Cartesian axes in which the conventional cell's unit vectors are a = (1.000, 0.003, −0.001), b = (−0.412, 0.911, −0.001), c = (−0.023, −0.305, 0.952). Stresses are in GPa, and positive in tension.

| Strain | xx | yy | zz | yz | xz | xy | Energy (meV/atom) | Largest shift (Å) |
| --- | --- | --- | --- | --- | --- | --- | --- | --- |
| +xx | 0.531 | 0.372 | 0.397 | −0.038 | 0.115 | −0.053 | 0.142 | 0.027 |
| −xx | −0.550 | −0.383 | −0.409 | 0.037 | −0.116 | 0.053 | 0.145 | 0.030 |
| +yy | 0.370 | 1.468 | 0.206 | 0.082 | −0.012 | −0.481 | 0.391 | 0.009 |
| −yy | −0.385 | −1.503 | −0.213 | −0.082 | 0.012 | 0.496 | 0.397 | 0.009 |
| +zz | 0.396 | 0.202 | 1.084 | 0.071 | 0.200 | 0.118 | 0.289 | 0.021 |
| −zz | −0.411 | −0.217 | −1.122 | −0.071 | −0.200 | −0.120 | 0.296 | 0.021 |
| +yz | −0.037 | 0.083 | 0.071 | 0.255 | 0.014 | 0.087 | 0.068 | 0.008 |
| −yz | 0.038 | −0.081 | −0.072 | −0.253 | −0.013 | −0.089 | 0.067 | 0.008 |
| +xz | 0.116 | −0.014 | 0.197 | 0.013 | 0.283 | 0.008 | 0.075 | 0.013 |
| −xz | −0.113 | 0.012 | −0.202 | −0.014 | −0.282 | −0.009 | 0.075 | 0.012 |
| +xy | −0.051 | −0.492 | 0.119 | 0.088 | 0.009 | 0.372 | 0.099 | 0.012 |
| −xy | 0.055 | 0.486 | −0.119 | −0.088 | −0.009 | −0.374 | 0.099 | 0.014 |

Each column of the stiffness is the difference between two such stresses over 0.012. So C₁₁ = (0.531 − (−0.550))/0.012 = 90.1 GPa. Making the matrix symmetric and giving it the relaxed structure's symmetry changes no entry by more than 0.1 GPa.

| C (GPa) | xx | yy | zz | yz | xz | xy |
| --- | --- | --- | --- | --- | --- | --- |
| xx | 90.1 | 62.9 | 67.2 | −6.3 | 19.2 | −8.8 |
| yy | 62.9 | 247.6 | 34.9 | 13.7 | −2.1 | −81.4 |
| zz | 67.2 | 34.9 | 183.9 | 11.9 | 33.3 | 19.8 |
| yz | −6.3 | 13.7 | 11.9 | 42.3 | 2.2 | 14.7 |
| xz | 19.2 | −2.1 | 33.3 | 2.2 | 47.1 | 1.4 |
| xy | −8.8 | −81.4 | 19.8 | 14.7 | 1.4 | 62.2 |

Its least eigenvalue is 12.0 GPa, so it resists every strain. Its inverse is the compliance S, and one over the sum of S's upper left nine entries is the static bulk modulus under even pressure, 70.6 GPa.

#### Grüneisen parameters

The force constants were calculated again in each of the twelve strained cells. A mode with eigenvector e and angular frequency ω then has γᵢ = −⟨e|∂D/∂εᵢ|e⟩/(2ω²) = −∂ln ω/∂εᵢ, where D is the dynamical matrix, and its volume parameter is the mean of γ along x, y and z. The optical modes at Γ are these. Modes within 0.005 THz share their mean. No separate long-range electric term is added to the phonons, so the splitting of longitudinal from transverse optical modes is missing at Γ and rough near it.

| Mode | THz | Mostly | γ xx | γ yy | γ zz | γ volume |
| --- | --- | --- | --- | --- | --- | --- |
| 4 | 0.90 | Tl 61% | 1.59 | −0.53 | 4.54 | 1.86 |
| 5 | 1.09 | Tl 76% | 2.60 | 1.81 | 3.89 | 2.77 |
| 6 | 1.28 | Tl 47% | 3.03 | 2.03 | 2.08 | 2.38 |
| 7 | 1.35 | Tl 65% | 2.46 | 1.69 | −0.38 | 1.25 |
| 8 | 1.46 | Ag 68% | −1.94 | −0.15 | −1.94 | −1.34 |
| 9 | 1.53 | Ag 51% | −0.81 | −0.33 | −2.60 | −1.25 |
| 10 | 1.66 | Rb 47% | 3.25 | 2.52 | 2.13 | 2.63 |
| 11 | 1.80 | Rb 48% | 1.95 | 2.58 | 2.12 | 2.22 |
| 12 | 1.88 | Ag 42% | 2.69 | 3.39 | 2.94 | 3.01 |
| 13 | 2.06 | Tl 72% | 1.52 | 0.98 | 5.10 | 2.53 |
| 14 | 2.27 | Ag 90% | 1.88 | 5.14 | 0.24 | 2.42 |
| 15 | 2.33 | Rb 78% | 3.03 | 1.62 | 2.49 | 2.38 |
| 16 | 2.39 | Sb 35% | 1.11 | 0.67 | 1.12 | 0.97 |
| 17 | 2.48 | Ag 38% | 0.58 | 0.37 | 4.41 | 1.79 |
| 18 | 2.53 | Ag 38% | 0.95 | 1.07 | 3.57 | 1.86 |
| 19 | 2.64 | Sb 52% | 0.09 | 0.38 | 1.12 | 0.53 |
| 20 | 2.73 | Rb 32% | 0.63 | 0.79 | 1.90 | 1.10 |
| 21 | 2.83 | Sb 67% | 0.42 | 0.07 | 0.18 | 0.22 |
| 22 | 2.96 | Rb 26% | 1.10 | 1.12 | 4.23 | 2.15 |
| 23 | 3.02 | Rb 65% | 0.65 | 0.62 | 3.24 | 1.50 |
| 24 | 3.08 | Rb 42% | 1.78 | 1.28 | 2.15 | 1.73 |
| 25 | 3.13 | Rb 88% | 3.42 | 2.69 | 0.87 | 2.33 |
| 26 | 3.26 | Rb 51% | 0.37 | 1.27 | 3.86 | 1.83 |
| 27 | 3.42 | Sb 47% | 0.65 | 0.57 | 2.53 | 1.25 |
| 28 | 3.55 | Sb 51% | 1.29 | −0.16 | 1.58 | 0.90 |
| 29 | 3.84 | Sb 56% | 1.40 | 0.29 | 1.76 | 1.15 |
| 30 | 3.90 | Sb 65% | 0.45 | −0.05 | 1.57 | 0.66 |
| 31 | 3.95 | Sb 54% | 1.56 | 0.45 | 1.70 | 1.24 |
| 32 | 3.98 | Sb 43% | 2.96 | 0.74 | 1.49 | 1.73 |
| 33 | 4.10 | Sb 64% | 1.03 | −0.34 | 1.63 | 0.77 |
| 34 | 4.21 | Sb 70% | 0.60 | −0.58 | 1.25 | 0.42 |
| 35 | 4.69 | Sb 85% | 0.15 | 0.09 | −0.04 | 0.07 |
| 36 | 4.82 | Sb 85% | 0.30 | 0.14 | 0.36 | 0.27 |
| 37 | 5.31 | Sb 72% | 0.32 | −0.15 | 1.09 | 0.42 |
| 38 | 5.41 | Sb 50% | 0.50 | 0.62 | 0.35 | 0.49 |
| 39 | 5.52 | Sb 70% | 0.42 | 0.04 | 1.13 | 0.53 |
| 40 | 6.11 | O 54% | 0.77 | 1.02 | 1.13 | 0.97 |
| 41 | 6.22 | O 62% | 0.26 | 0.93 | 0.44 | 0.54 |
| 42 | 6.38 | O 58% | 0.36 | 0.90 | 0.89 | 0.72 |
| 43 | 6.89 | O 58% | 0.37 | 0.64 | 0.68 | 0.56 |
| 44 | 6.94 | O 78% | 0.11 | 0.59 | 0.31 | 0.34 |
| 45 | 7.12 | O 63% | 0.20 | 0.82 | 0.24 | 0.42 |
| 46 | 7.14 | O 82% | 0.26 | 0.77 | 0.44 | 0.49 |
| 47 | 7.18 | O 86% | −0.20 | 0.41 | 0.27 | 0.16 |
| 48 | 7.33 | O 81% | 0.33 | 0.75 | 0.61 | 0.56 |
| 49 | 7.51 | O 69% | 0.30 | 0.76 | 0.63 | 0.56 |
| 50 | 7.58 | O 70% | 0.42 | 1.07 | 0.65 | 0.72 |
| 51 | 7.61 | O 53% | 0.35 | 1.17 | 0.38 | 0.63 |
| 52 | 7.89 | O 55% | 0.37 | 1.15 | 0.67 | 0.73 |
| 53 | 8.14 | O 71% | 0.46 | 0.72 | 1.07 | 0.75 |
| 54 | 8.29 | O 75% | 0.59 | 0.63 | 1.30 | 0.84 |
| 55 | 8.36 | O 84% | 0.38 | 0.25 | 0.91 | 0.51 |
| 56 | 8.65 | O 67% | 0.33 | 0.66 | 1.17 | 0.72 |
| 57 | 8.77 | O 72% | 0.36 | 0.65 | 1.38 | 0.80 |
| 58 | 8.93 | O 69% | 0.30 | 0.75 | 0.52 | 0.52 |
| 59 | 9.06 | O 55% | 0.35 | 0.80 | 0.54 | 0.57 |
| 60 | 9.11 | O 57% | 0.52 | 0.64 | 0.74 | 0.63 |
| 61 | 9.26 | O 53% | 0.17 | 0.72 | 0.24 | 0.38 |
| 62 | 9.29 | Sb 66% | 0.44 | 1.10 | 0.15 | 0.56 |
| 63 | 9.44 | O 75% | 0.34 | 0.54 | 0.66 | 0.51 |
| 64 | 9.53 | O 69% | 0.50 | 0.71 | 0.87 | 0.69 |
| 65 | 9.70 | O 61% | 0.37 | 0.98 | 0.53 | 0.63 |
| 66 | 10.15 | O 81% | 0.54 | 0.95 | 1.14 | 0.88 |
| 67 | 10.19 | O 64% | 0.42 | 0.87 | 1.04 | 0.78 |
| 68 | 10.31 | O 84% | 0.47 | 0.58 | 1.04 | 0.70 |
| 69 | 10.53 | O 67% | 0.50 | 0.62 | 1.22 | 0.78 |
| 70 | 10.78 | O 81% | 0.63 | 0.93 | 1.46 | 1.01 |
| 71 | 11.02 | O 74% | 0.53 | 0.89 | 1.56 | 1.00 |
| 72 | 11.36 | O 87% | 0.56 | 0.72 | 1.27 | 0.85 |
| 73 | 11.49 | O 84% | 0.45 | 0.84 | 1.14 | 0.81 |
| 74 | 11.70 | O 81% | 0.50 | 0.89 | 1.03 | 0.80 |
| 75 | 11.77 | O 87% | 0.58 | 0.87 | 1.40 | 0.95 |
| 76 | 11.89 | O 78% | 0.45 | 0.87 | 1.20 | 0.84 |
| 77 | 12.19 | O 89% | 0.55 | 0.78 | 1.23 | 0.85 |
| 78 | 12.32 | O 86% | 0.42 | 0.69 | 0.79 | 0.63 |
| 79 | 12.54 | O 84% | 0.42 | 0.80 | 1.00 | 0.74 |
| 80 | 12.72 | O 67% | 0.20 | 0.27 | 0.72 | 0.40 |
| 81 | 13.03 | O 86% | 0.57 | 0.81 | 1.17 | 0.85 |
| 82 | 13.25 | O 98% | 0.60 | 2.19 | 0.39 | 1.06 |
| 83 | 13.33 | O 96% | 0.63 | 1.87 | 0.76 | 1.09 |
| 84 | 13.39 | O 94% | 0.87 | 1.41 | 0.95 | 1.07 |
| 85 | 13.49 | O 95% | 0.75 | 1.94 | 0.52 | 1.07 |
| 86 | 13.67 | O 67% | 0.33 | 0.83 | 0.71 | 0.62 |
| 87 | 14.27 | O 91% | 0.74 | 1.74 | 0.53 | 1.01 |
| 88 | 14.36 | O 84% | 0.54 | 1.50 | 0.61 | 0.88 |
| 89 | 14.49 | O 87% | 0.52 | 1.27 | 0.64 | 0.81 |
| 90 | 14.70 | O 91% | 0.71 | 1.82 | 0.63 | 1.05 |
| 91 | 14.78 | O 91% | 0.55 | 1.79 | 0.57 | 0.97 |
| 92 | 14.92 | O 84% | 0.45 | 1.75 | 0.16 | 0.79 |
| 93 | 15.10 | O 88% | 0.62 | 1.74 | 0.34 | 0.90 |
| 94 | 15.17 | O 68% | 0.40 | 1.19 | 0.33 | 0.64 |
| 95 | 15.35 | O 69% | 0.38 | 1.57 | 0.58 | 0.84 |
| 96 | 15.45 | O 83% | 0.56 | 1.71 | 0.48 | 0.92 |
| 97 | 15.63 | O 72% | 0.65 | 1.59 | 0.31 | 0.85 |
| 98 | 15.70 | O 80% | 0.61 | 1.84 | 0.26 | 0.90 |
| 99 | 15.78 | O 85% | 0.69 | 2.04 | 0.42 | 1.05 |
| 100 | 15.86 | O 80% | 0.75 | 1.88 | 0.37 | 1.00 |
| 101 | 16.12 | O 84% | 0.73 | 1.91 | 0.37 | 1.00 |
| 102 | 16.31 | O 86% | 0.62 | 1.54 | 0.55 | 0.90 |
| 103 | 16.37 | O 87% | 0.55 | 1.65 | 0.22 | 0.81 |
| 104 | 16.64 | O 91% | 0.50 | 1.63 | 0.29 | 0.81 |
| 105 | 16.85 | O 79% | 0.59 | 1.30 | 0.42 | 0.77 |
| 106 | 16.96 | O 85% | 0.47 | 1.45 | 0.40 | 0.77 |
| 107 | 17.01 | O 92% | 0.72 | 1.64 | 0.27 | 0.88 |
| 108 | 17.09 | O 84% | 0.52 | 1.19 | 0.38 | 0.70 |
| 109 | 17.18 | O 76% | 0.51 | 1.31 | 0.44 | 0.75 |
| 110 | 17.31 | O 87% | 0.51 | 1.43 | 0.42 | 0.78 |
| 111 | 17.41 | O 87% | 0.56 | 1.30 | 0.44 | 0.77 |
| 112 | 17.59 | O 71% | 0.58 | 1.25 | 0.39 | 0.74 |
| 113 | 17.79 | O 74% | 0.50 | 1.11 | 0.37 | 0.66 |
| 114 | 18.02 | O 86% | 0.60 | 1.00 | 0.50 | 0.70 |
| 115 | 18.22 | O 82% | 0.55 | 0.89 | 0.41 | 0.61 |
| 116 | 18.25 | O 92% | 0.60 | 0.98 | 0.45 | 0.68 |
| 117 | 18.48 | O 91% | 0.63 | 1.02 | 0.40 | 0.68 |
| 118 | 18.52 | O 91% | 0.59 | 1.07 | 0.27 | 0.64 |
| 119 | 18.62 | O 74% | 0.69 | 0.86 | 0.60 | 0.72 |
| 120 | 18.72 | O 77% | 0.71 | 1.01 | 0.47 | 0.73 |
| 121 | 18.74 | O 82% | 0.56 | 0.86 | 0.58 | 0.67 |
| 122 | 19.00 | O 85% | 0.59 | 1.23 | 0.59 | 0.80 |
| 123 | 19.03 | O 80% | 0.58 | 1.14 | 0.37 | 0.69 |
| 124 | 19.21 | O 82% | 0.48 | 0.95 | 0.39 | 0.61 |
| 125 | 19.27 | O 81% | 0.52 | 1.36 | 0.56 | 0.81 |
| 126 | 19.91 | O 94% | 0.25 | 1.17 | 0.80 | 0.74 |
| 127 | 21.67 | O 95% | 0.95 | 0.63 | 2.46 | 1.35 |
| 128 | 21.89 | O 95% | 0.85 | 0.48 | 2.04 | 1.12 |
| 129 | 22.25 | O 95% | 0.79 | 0.43 | 1.55 | 0.92 |
| 130 | 22.72 | O 96% | 0.66 | 0.55 | 1.57 | 0.93 |
| 131 | 23.06 | O 95% | 1.00 | 0.56 | 2.34 | 1.30 |
| 132 | 23.37 | O 96% | 0.78 | 0.41 | 1.57 | 0.92 |
| 133 | 23.62 | O 96% | 0.76 | 0.44 | 1.69 | 0.96 |
| 134 | 24.38 | O 96% | 0.66 | 0.39 | 1.27 | 0.77 |
| 135 | 24.72 | O 96% | 0.62 | 0.46 | 1.38 | 0.82 |

Over the whole mesh, with the branches numbered by frequency at each wave vector:

| Branch | Range (THz) | Mean γ | Its standard deviation | Heat capacity at 300 K (k) | Mostly |
| --- | --- | --- | --- | --- | --- |
| 1 | 0.14 to 0.93 | −0.11 | 1.11 | 0.999 | Tl 49% |
| 2 | 0.41 to 1.15 | 1.09 | 1.02 | 0.998 | Tl 58% |
| 3 | 0.52 to 1.24 | 1.76 | 0.80 | 0.997 | Tl 53% |
| 4 | 0.93 to 1.35 | 1.23 | 0.83 | 0.997 | Tl 49% |
| 5 | 1.11 to 1.44 | 1.20 | 0.86 | 0.996 | Tl 49% |
| 6 | 1.25 to 1.56 | 1.07 | 0.93 | 0.996 | Ag 33% |
| 7 | 1.35 to 1.62 | 0.90 | 1.36 | 0.995 | Ag 36% |
| 8 | 1.47 to 1.76 | 1.01 | 1.33 | 0.994 | Ag 40% |
| 9 | 1.56 to 1.82 | 1.72 | 0.90 | 0.994 | Ag 32% |
| 10 | 1.67 to 1.89 | 2.28 | 0.54 | 0.993 | Rb 33% |
| 11 | 1.74 to 2.04 | 2.00 | 0.60 | 0.992 | Tl 35% |
| 12 | 1.87 to 2.22 | 1.90 | 0.53 | 0.991 | Tl 32% |
| 13 | 1.97 to 2.37 | 1.87 | 0.49 | 0.990 | Sb 26% |
| 14 | 2.06 to 2.40 | 2.17 | 0.46 | 0.989 | Ag 44% |
| 15 | 2.19 to 2.48 | 2.31 | 0.38 | 0.988 | Ag 45% |
| 16 | 2.26 to 2.55 | 2.04 | 0.45 | 0.988 | Rb 43% |
| 17 | 2.39 to 2.64 | 1.88 | 0.39 | 0.987 | Rb 44% |
| 18 | 2.47 to 2.79 | 1.65 | 0.33 | 0.986 | Rb 40% |
| 19 | 2.58 to 2.95 | 1.55 | 0.29 | 0.984 | Rb 45% |
| 20 | 2.64 to 3.04 | 1.53 | 0.29 | 0.983 | Rb 46% |
| 21 | 2.78 to 3.08 | 1.60 | 0.33 | 0.982 | Rb 48% |
| 22 | 2.85 to 3.18 | 1.68 | 0.36 | 0.981 | Rb 48% |
| 23 | 2.96 to 3.34 | 1.64 | 0.39 | 0.979 | Rb 47% |
| 24 | 3.05 to 3.48 | 1.47 | 0.40 | 0.978 | Rb 39% |
| 25 | 3.10 to 3.59 | 1.38 | 0.38 | 0.976 | Sb 36% |
| 26 | 3.26 to 3.70 | 1.19 | 0.39 | 0.975 | Sb 42% |
| 27 | 3.34 to 3.83 | 1.12 | 0.38 | 0.973 | Sb 47% |
| 28 | 3.43 to 4.01 | 0.91 | 0.29 | 0.971 | Sb 55% |
| 29 | 3.57 to 4.11 | 0.96 | 0.27 | 0.970 | Sb 55% |
| 30 | 3.65 to 4.28 | 0.98 | 0.33 | 0.968 | Sb 57% |
| 31 | 3.81 to 4.41 | 1.04 | 0.36 | 0.966 | Sb 56% |
| 32 | 3.92 to 4.50 | 0.82 | 0.37 | 0.963 | Sb 62% |
| 33 | 4.08 to 4.69 | 0.69 | 0.31 | 0.961 | Sb 67% |
| 34 | 4.22 to 4.82 | 0.51 | 0.28 | 0.958 | Sb 73% |
| 35 | 4.42 to 5.04 | 0.47 | 0.28 | 0.955 | Sb 75% |
| 36 | 4.55 to 5.12 | 0.46 | 0.27 | 0.952 | Sb 75% |
| 37 | 4.78 to 5.30 | 0.47 | 0.23 | 0.948 | Sb 75% |
| 38 | 4.94 to 5.67 | 0.61 | 0.13 | 0.942 | Sb 63% |
| 39 | 5.30 to 6.08 | 0.64 | 0.18 | 0.934 | Sb 56% |
| 40 | 5.39 to 6.26 | 0.63 | 0.16 | 0.928 | Sb 49% |
| 41 | 5.64 to 6.34 | 0.61 | 0.11 | 0.924 | O 52% |
| 42 | 5.87 to 6.49 | 0.63 | 0.12 | 0.920 | O 51% |
| 43 | 6.09 to 6.89 | 0.65 | 0.11 | 0.913 | O 53% |
| 44 | 6.26 to 7.03 | 0.56 | 0.15 | 0.909 | O 53% |
| 45 | 6.51 to 7.12 | 0.56 | 0.14 | 0.905 | O 60% |
| 46 | 6.67 to 7.21 | 0.52 | 0.16 | 0.901 | O 68% |
| 47 | 6.84 to 7.31 | 0.42 | 0.13 | 0.898 | O 60% |
| 48 | 7.19 to 7.47 | 0.49 | 0.12 | 0.894 | O 66% |
| 49 | 7.37 to 7.59 | 0.46 | 0.16 | 0.889 | O 75% |
| 50 | 7.48 to 7.71 | 0.54 | 0.09 | 0.886 | O 76% |
| 51 | 7.62 to 7.86 | 0.63 | 0.08 | 0.882 | O 72% |
| 52 | 7.76 to 7.95 | 0.61 | 0.10 | 0.878 | O 70% |
| 53 | 7.92 to 8.14 | 0.66 | 0.13 | 0.873 | O 70% |
| 54 | 7.98 to 8.37 | 0.67 | 0.13 | 0.868 | O 68% |
| 55 | 8.19 to 8.50 | 0.63 | 0.12 | 0.864 | O 70% |
| 56 | 8.39 to 8.73 | 0.66 | 0.06 | 0.858 | O 67% |
| 57 | 8.57 to 8.80 | 0.50 | 0.13 | 0.853 | O 75% |
| 58 | 8.73 to 8.94 | 0.53 | 0.11 | 0.848 | O 70% |
| 59 | 8.93 to 9.07 | 0.53 | 0.09 | 0.843 | O 73% |
| 60 | 9.06 to 9.19 | 0.54 | 0.07 | 0.840 | O 80% |
| 61 | 9.14 to 9.36 | 0.58 | 0.07 | 0.836 | O 78% |
| 62 | 9.27 to 9.52 | 0.61 | 0.08 | 0.831 | O 74% |
| 63 | 9.45 to 9.83 | 0.66 | 0.09 | 0.823 | O 68% |
| 64 | 9.54 to 9.99 | 0.67 | 0.05 | 0.817 | O 67% |
| 65 | 9.73 to 10.21 | 0.69 | 0.07 | 0.811 | O 68% |
| 66 | 10.01 to 10.40 | 0.77 | 0.10 | 0.805 | O 70% |
| 67 | 10.15 to 10.50 | 0.78 | 0.10 | 0.800 | O 66% |
| 68 | 10.32 to 10.62 | 0.83 | 0.09 | 0.795 | O 74% |
| 69 | 10.52 to 10.84 | 0.79 | 0.06 | 0.789 | O 73% |
| 70 | 10.67 to 11.10 | 0.85 | 0.08 | 0.783 | O 73% |
| 71 | 10.80 to 11.34 | 0.94 | 0.20 | 0.775 | O 77% |
| 72 | 11.05 to 11.51 | 0.97 | 0.25 | 0.770 | O 78% |
| 73 | 11.29 to 11.63 | 0.79 | 0.12 | 0.763 | O 76% |
| 74 | 11.43 to 11.76 | 0.84 | 0.09 | 0.756 | O 84% |
| 75 | 11.68 to 11.99 | 0.78 | 0.07 | 0.749 | O 85% |
| 76 | 11.80 to 12.11 | 0.76 | 0.07 | 0.743 | O 84% |
| 77 | 12.01 to 12.30 | 0.70 | 0.06 | 0.736 | O 85% |
| 78 | 12.20 to 12.49 | 0.69 | 0.06 | 0.730 | O 79% |
| 79 | 12.32 to 12.70 | 0.75 | 0.09 | 0.722 | O 81% |
| 80 | 12.60 to 13.01 | 0.81 | 0.11 | 0.713 | O 85% |
| 81 | 12.88 to 13.06 | 0.81 | 0.07 | 0.706 | O 84% |
| 82 | 13.11 to 13.46 | 0.95 | 0.08 | 0.696 | O 88% |
| 83 | 13.34 to 13.77 | 0.84 | 0.24 | 0.686 | O 81% |
| 84 | 13.42 to 14.09 | 1.00 | 0.11 | 0.680 | O 90% |
| 85 | 13.49 to 14.19 | 0.95 | 0.15 | 0.676 | O 88% |
| 86 | 13.61 to 14.25 | 0.96 | 0.11 | 0.671 | O 88% |
| 87 | 14.17 to 14.41 | 0.94 | 0.05 | 0.658 | O 91% |
| 88 | 14.32 to 14.52 | 0.89 | 0.08 | 0.653 | O 88% |
| 89 | 14.48 to 14.69 | 0.91 | 0.14 | 0.648 | O 87% |
| 90 | 14.57 to 14.78 | 1.00 | 0.06 | 0.644 | O 91% |
| 91 | 14.67 to 14.89 | 0.88 | 0.07 | 0.640 | O 86% |
| 92 | 14.78 to 15.08 | 0.85 | 0.08 | 0.636 | O 79% |
| 93 | 14.85 to 15.20 | 0.95 | 0.10 | 0.631 | O 86% |
| 94 | 14.94 to 15.27 | 0.92 | 0.09 | 0.627 | O 84% |
| 95 | 15.05 to 15.45 | 0.93 | 0.10 | 0.621 | O 80% |
| 96 | 15.29 to 15.58 | 0.93 | 0.06 | 0.616 | O 84% |
| 97 | 15.54 to 15.68 | 0.86 | 0.09 | 0.610 | O 78% |
| 98 | 15.61 to 15.79 | 0.86 | 0.09 | 0.606 | O 76% |
| 99 | 15.68 to 15.99 | 0.90 | 0.09 | 0.601 | O 80% |
| 100 | 15.86 to 16.16 | 0.94 | 0.07 | 0.596 | O 84% |
| 101 | 16.01 to 16.42 | 0.89 | 0.06 | 0.588 | O 84% |
| 102 | 16.18 to 16.53 | 0.84 | 0.08 | 0.583 | O 82% |
| 103 | 16.36 to 16.63 | 0.82 | 0.04 | 0.577 | O 83% |
| 104 | 16.50 to 16.89 | 0.82 | 0.05 | 0.571 | O 86% |
| 105 | 16.64 to 17.02 | 0.83 | 0.05 | 0.565 | O 85% |
| 106 | 16.79 to 17.15 | 0.82 | 0.05 | 0.560 | O 84% |
| 107 | 16.87 to 17.21 | 0.80 | 0.05 | 0.556 | O 84% |
| 108 | 17.00 to 17.31 | 0.82 | 0.06 | 0.552 | O 87% |
| 109 | 17.07 to 17.48 | 0.76 | 0.05 | 0.548 | O 82% |
| 110 | 17.18 to 17.60 | 0.78 | 0.05 | 0.544 | O 82% |
| 111 | 17.41 to 17.72 | 0.73 | 0.04 | 0.538 | O 75% |
| 112 | 17.61 to 17.86 | 0.68 | 0.05 | 0.532 | O 72% |
| 113 | 17.79 to 18.05 | 0.69 | 0.06 | 0.526 | O 80% |
| 114 | 17.97 to 18.22 | 0.65 | 0.05 | 0.520 | O 79% |
| 115 | 18.17 to 18.38 | 0.63 | 0.04 | 0.513 | O 85% |
| 116 | 18.26 to 18.49 | 0.65 | 0.04 | 0.508 | O 82% |
| 117 | 18.44 to 18.57 | 0.65 | 0.03 | 0.505 | O 87% |
| 118 | 18.50 to 18.64 | 0.67 | 0.02 | 0.502 | O 85% |
| 119 | 18.59 to 18.71 | 0.68 | 0.04 | 0.500 | O 86% |
| 120 | 18.70 to 18.85 | 0.67 | 0.04 | 0.496 | O 86% |
| 121 | 18.76 to 18.99 | 0.68 | 0.03 | 0.493 | O 84% |
| 122 | 18.87 to 19.18 | 0.70 | 0.04 | 0.488 | O 81% |
| 123 | 19.03 to 19.36 | 0.72 | 0.05 | 0.482 | O 83% |
| 124 | 19.16 to 19.72 | 0.71 | 0.04 | 0.474 | O 80% |
| 125 | 19.31 to 19.93 | 0.77 | 0.05 | 0.462 | O 90% |
| 126 | 19.86 to 20.99 | 0.81 | 0.04 | 0.449 | O 84% |
| 127 | 21.47 to 21.72 | 1.32 | 0.01 | 0.403 | O 95% |
| 128 | 21.89 to 22.30 | 1.13 | 0.02 | 0.389 | O 95% |
| 129 | 22.18 to 22.53 | 0.91 | 0.02 | 0.378 | O 95% |
| 130 | 22.62 to 22.96 | 0.94 | 0.05 | 0.366 | O 96% |
| 131 | 23.05 to 23.39 | 1.13 | 0.10 | 0.353 | O 95% |
| 132 | 23.34 to 23.64 | 0.99 | 0.07 | 0.346 | O 96% |
| 133 | 23.60 to 24.44 | 1.06 | 0.12 | 0.336 | O 95% |
| 134 | 24.23 to 24.66 | 0.73 | 0.10 | 0.320 | O 96% |
| 135 | 24.59 to 25.52 | 0.83 | 0.03 | 0.310 | O 95% |

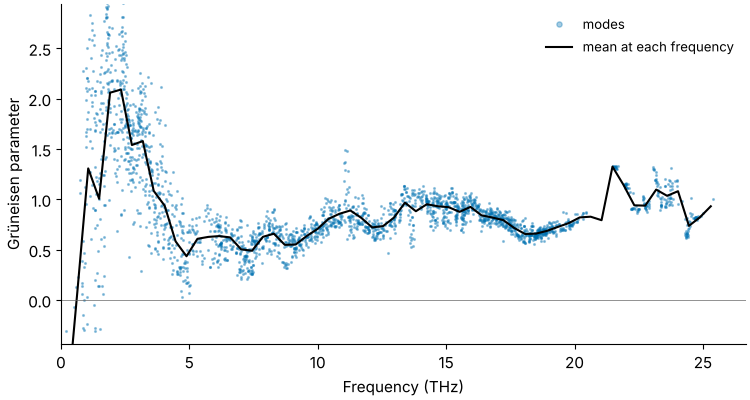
The volume Grüneisen parameters of 2,500 modes of S3 picked at random from the mesh, of which 24 lie outside the plot. A positive one softens as the crystal swells. Modes with a negative one hold 1.6% of the heat capacity at 300 K.

#### Expansion to first order

Warming at a fixed cell builds up a thermal pressure, positive in compression, whose slope with temperature is Σ c·γᵢ/V over the modes, where c is a mode's heat capacity. Letting the cell yield turns that into α = S·Σ c·γ/V. At 300 K, Cv = 2.2673 k per atom and V = 14.169 Å³ per atom, so Cv/V = 2.2093 MPa/K.

| Direction | γ, weighted by heat capacity | Thermal pressure's slope (MPa/K) | α (10⁻⁶/K) |
| --- | --- | --- | --- |
| xx | 0.774 | 1.709 | 11.73 |
| yy | 0.978 | 2.161 | 1.45 |
| zz | 1.087 | 2.401 | 11.18 |
| yz | 0.053 | 0.116 | 4.02 |
| xz | 0.013 | 0.030 | −11.95 |
| xy | −0.186 | −0.411 | −7.27 |

The first three add up to a volume coefficient of 24.4×10⁻⁶/K, and the shears are engineering strains. The tensor's principal values are 0.3, 5.7, 18.4×10⁻⁶/K. Zero-point motion alone swells the static cell by 0.61% in volume. The heat capacity at constant pressure adds T·V·α·C·α, which is 0.0164 k per atom at 300 K.

| T (K) | γ = αBV/Cv | α along a (10⁻⁶/K) | along b | along c | α volume | Volume over the static one (%) | Cp (J/(K mol of atoms)) |
| --- | --- | --- | --- | --- | --- | --- | --- |
| 30 | 1.525 | 4.68 | 0.48 | 1.51 | 5.61 | 0.616 | 2.216 |
| 40 | 1.492 | 6.10 | 0.74 | 2.61 | 8.07 | 0.623 | 3.260 |
| 50 | 1.428 | 7.13 | 0.95 | 3.47 | 9.97 | 0.632 | 4.212 |
| 75 | 1.247 | 8.62 | 1.43 | 4.92 | 13.08 | 0.661 | 6.330 |
| 100 | 1.102 | 9.36 | 1.95 | 5.86 | 15.12 | 0.697 | 8.284 |
| 125 | 0.999 | 9.83 | 2.55 | 6.58 | 16.78 | 0.736 | 10.147 |
| 150 | 0.929 | 10.21 | 3.18 | 7.17 | 18.28 | 0.780 | 11.898 |
| 200 | 0.846 | 10.84 | 4.33 | 8.11 | 20.86 | 0.878 | 14.922 |
| 250 | 0.803 | 11.34 | 5.24 | 8.81 | 22.86 | 0.988 | 17.253 |
| 300 | 0.779 | 11.72 | 5.92 | 9.32 | 24.36 | 1.106 | 18.987 |
| 350 | 0.764 | 12.00 | 6.41 | 9.70 | 25.48 | 1.231 | 20.275 |
| 400 | 0.754 | 12.22 | 6.77 | 9.98 | 26.31 | 1.360 | 21.240 |
| 450 | 0.747 | 12.39 | 7.04 | 10.20 | 26.95 | 1.494 | 21.978 |
| 500 | 0.743 | 12.51 | 7.25 | 10.37 | 27.43 | 1.630 | 22.551 |
| 600 | 0.736 | 12.69 | 7.53 | 10.60 | 28.11 | 1.908 | 23.374 |
| 700 | 0.732 | 12.80 | 7.72 | 10.75 | 28.55 | 2.191 | 23.929 |
| 800 | 0.730 | 12.88 | 7.84 | 10.86 | 28.85 | 2.478 | 24.327 |
| 900 | 0.728 | 12.94 | 7.92 | 10.93 | 29.06 | 2.768 | 24.630 |
| 1000 | 0.727 | 12.98 | 7.99 | 10.98 | 29.21 | 3.059 | 24.869 |

Under 30 K the mesh is too coarse for the few modes that count.

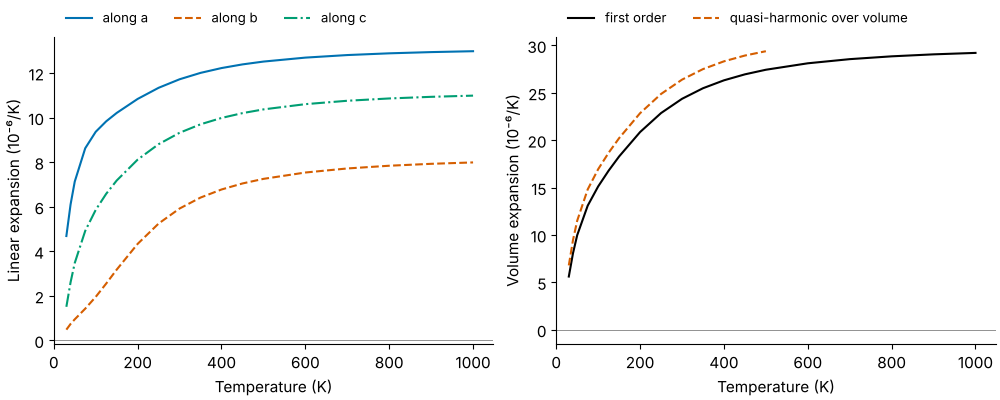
The coefficients of thermal expansion of S3, along the conventional cell's axes to first order (left) and of its volume (right). The quasi-harmonic curve ends where its least free energy leaves the volumes in the fit, or at 1,000 K.

#### The quasi-harmonic approximation over volume

At each of these volumes the cell's shape and the atoms were relaxed in the static potential, and the phonons were calculated again. Energies are in meV per atom, the static one being measured from the static minimum.

| Change (%) | Volume (Å³/atom) | Static energy | Static pressure (GPa) | Lowest mode (THz) | Mean (THz) | Phonons' free energy at 0 K | 300 K | 600 K | 900 K | In the fit |
| --- | --- | --- | --- | --- | --- | --- | --- | --- | --- | --- |
| −3.5 | 13.673 | 4.15 | 2.813 | 0.19 | 11.062 | 68.63 | 36.46 | −53.78 | −180.64 | yes |
| −2.0 | 13.886 | 1.30 | 1.511 | 0.17 | 10.955 | 67.96 | 35.25 | −55.86 | −183.65 | yes |
| −1.0 | 14.027 | 0.32 | 0.729 | 0.16 | 10.888 | 67.54 | 34.48 | −57.20 | −185.60 | yes |
| 0.0 | 14.169 | 0.00 | 0.000 | 0.12 | 10.826 | 67.16 | 33.81 | −58.36 | −187.27 | yes |
| 1.0 | 14.311 | 0.31 | −0.681 | 0.11 | 10.762 | 66.76 | 33.01 | −59.77 | −189.32 | yes |
| 2.0 | 14.452 | 1.18 | −1.301 | 0.07 | 10.705 | 66.41 | 32.36 | −60.87 | −190.92 | yes |
| 3.5 | 14.665 | 3.48 | −2.135 | 0.10i | 10.620 | 65.88 | 31.23 | −62.89 | −193.87 | no |
| 5.0 | 14.877 | 6.80 | −2.847 | 0.16i | 10.544 | 65.41 | 30.23 | −64.67 | −196.48 | no |
| 7.0 | 15.161 | 12.54 | −3.602 | 0.22i | 10.457 | 64.87 | 29.02 | −66.83 | −199.64 | no |
| 9.5 | 15.515 | 21.22 | −4.155 | 0.27i | 10.380 | 64.39 | 27.62 | −69.42 | −203.44 | no |

Modes that are imaginary or under 0.1 THz are left out of the sums, and take their entropy with them. So the fit uses the longest run of volumes round the static one in which a real lowest mode keeps a third of its frequency, the share that is left out changes by under 0.05%, the cell relaxed, and the results lie on smooth curves.

The static energy is fitted by a third-order Birch–Murnaghan curve, which gives the calculated pressures within 0.01 GPa, and the phonons' free energy by a parabola, which misses it at 300 K by at most 0.050 meV per atom. Their sum F is least at the equilibrium volume. There B = V·∂²F/∂V², α = (∂s/∂V)/B with s the entropy, and Cp = Cv + T·V·B·α².

| T (K) | Volume (Å³/atom) | B (GPa) | α volume (10⁻⁶/K) | The same to first order | Cp (J/(K mol of atoms)) |
| --- | --- | --- | --- | --- | --- |
| 0 | 14.2568 | 69.5 | 0.0 | 0.0 | 0.000 |
| 50 | 14.2605 | 69.3 | 11.5 | 10.0 | 4.249 |
| 75 | 14.2652 | 69.2 | 14.8 | 13.1 | 6.363 |
| 100 | 14.2708 | 69.0 | 16.9 | 15.1 | 8.318 |
| 125 | 14.2772 | 68.9 | 18.7 | 16.8 | 10.185 |
| 150 | 14.2841 | 68.7 | 20.2 | 18.3 | 11.940 |
| 200 | 14.2996 | 68.4 | 22.8 | 20.9 | 14.969 |
| 250 | 14.3166 | 68.1 | 24.9 | 22.9 | 17.298 |
| 300 | 14.3351 | 67.7 | 26.4 | 24.4 | 19.027 |
| 350 | 14.3544 | 67.4 | 27.5 | 25.5 | 20.306 |
| 400 | 14.3745 | 67.1 | 28.3 | 26.3 | 21.262 |
| 450 | 14.3951 | 66.8 | 28.9 | 26.9 | 21.988 |
| 500 | 14.4162 | 66.4 | 29.4 | 27.4 | 22.551 |

By 600 K the least free energy has left the volumes in the fit, and no value is given.

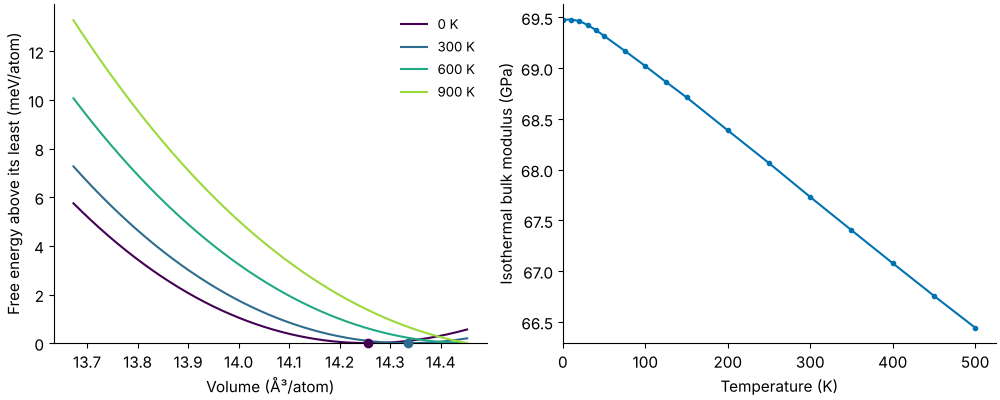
The fitted quasi-harmonic free energy of S3 against volume, each curve measured from its own lowest value, with a dot on each minimum that lies inside the range (left). The bulk modulus is the curvature at the minimum (right).

#### Error bars

The first-order calculation was repeated with a supercell of 1440 atoms, a mesh of 6×6×4 and strains of ±1.0%. Its lowest mode is 0.12 THz. At 300 K the two runs give the following.

| Run | α along a (10⁻⁶/K) | along b | along c | α volume | γ = αBV/Cv | Static B (GPa) | Cp (J/(K mol of atoms)) | Entropy (J/(K mol of atoms)) |
| --- | --- | --- | --- | --- | --- | --- | --- | --- |
| Main | 11.72 | 5.92 | 9.32 | 24.36 | 0.78 | 70.61 | 18.99 | 21.67 |
| Repeated | 11.21 | 5.87 | 10.90 | 26.37 | 0.84 | 70.55 | 19.00 | 21.67 |

The fit over volume was repeated without an outer volume.

| Fit | B (GPa) | α volume (10⁻⁶/K) |
| --- | --- | --- |
| All volumes | 67.73 | 26.39 |
| Without the smallest | 67.01 | 26.85 |

| Value | Source | Arithmetic | Change |
| --- | --- | --- | --- |
| Volume expansion, first order (10⁻⁶/K) | supercell, mesh and strain | 26.37 − 24.36 | 2.01 |
| Volume expansion, first order (10⁻⁶/K) | the two theories | 26.39 − 24.36 | 2.03 |
| Volume expansion, quasi-harmonic over volume (10⁻⁶/K) | the two theories | 24.36 − 26.39 | −2.03 |
| Volume expansion, quasi-harmonic over volume (10⁻⁶/K) | the fit's range | 26.85 − 26.39 | 0.46 |
| Grüneisen parameter, αBV/Cv | supercell, mesh and strain | 0.84 − 0.78 | 0.06 |
| Grüneisen parameter, αBV/Cv | the two theories | 2.03 × 0.0320, which is BV/Cv in 10⁶ K | 0.06 |
| Cp (J/(K mol of atoms)) | supercell, mesh and strain | 19.00 − 18.99 | 0.01 |
| Cp (J/(K mol of atoms)) | the expansion's bar | 2 × 2.86/24.36 × 0.14, which is Cp − Cv | 0.03 |
| Vibrational entropy (J/(K mol of atoms)) | supercell, mesh and strain | 21.67 − 21.67 | 0.00 |
| Static bulk modulus (GPa) | supercell, mesh and strain | 70.55 − 70.61 | −0.06 |
| Bulk modulus, quasi-harmonic over volume (GPa) | the fit's range | 67.01 − 67.73 | −0.72 |

A value's bar is the root of the sum of the squares of its changes, and at least one in the last place that is printed.

### The polymorph's values

| At 300 K | Value | Error bar | The bar covers |
| --- | --- | --- | --- |
| Volume expansion, first order (10⁻⁶/K) | 24.4 | ±2.9 | supercell, mesh and strain; the two theories |
| Volume expansion, quasi-harmonic over volume (10⁻⁶/K) | 26.4 | ±2.1 | the two theories; the fit's range |
| Grüneisen parameter, αBV/Cv | 0.78 | ±0.08 | supercell, mesh and strain; the two theories |
| Cp (J/(K mol of atoms)) | 18.99 | ±0.03 | supercell, mesh and strain; the expansion's bar |
| Vibrational entropy (J/(K mol of atoms)) | 21.67 | ±0.01 | supercell, mesh and strain |
| Static bulk modulus (GPa) | 70.6 | ±0.1 | supercell, mesh and strain |
| Bulk modulus, quasi-harmonic over volume (GPa) | 67.7 | ±0.7 | the fit's range |
| Cp (J/(g K)) | 0.353 | ±0.001 | supercell, mesh and strain; the expansion's bar |
| Debye temperature of the hot limit, from the mean square frequency (K) | 784 | not calculated | nothing |

The linear expansion of S3 at 300 K, to first order and in 10⁻⁶/K, is:

| Run | Along a | Along b | Along c | Least principal value | Middle | Greatest |
| --- | --- | --- | --- | --- | --- | --- |
| Main | 11.7 | 5.9 | 9.3 | 0.3 | 5.7 | 18.4 |
| Repeated with other settings | 11.2 | 5.9 | 10.9 | 2.8 | 5.4 | 18.1 |

As a test, six supercells were drawn from the harmonic phonons' own distribution of displacements, with zero-point motion. This is the rms force that the harmonic constants miss in them, as a share of the whole, at the first of 100, 300 and 600 K where it passes 40%. The test's supercell is smaller than the phonons', and has harmonic constants of its own. A large share need not shift an element's mean frequency much.

| T (K) | All atoms of S3 | Li | O | Rb | Ag | Sb | Tl |
| --- | --- | --- | --- | --- | --- | --- | --- |
| 300 | 22% | 31% | 21% | 29% | 45% | 21% | 34% |

No bar covers anharmonicity beyond the quasi-harmonic level or the functional's error. With the force constants interpolated between the supercell's own wave vectors, S3 has imaginary modes down to 0.55i THz, which are left out of any sum that meets them. At q = (1/5, 0, 0) in the conventional cell's reciprocal axes, interpolation gives 0.55i THz, and a supercell that holds that wave vector gives 0.54 THz. So that mode is an artefact of the interpolation. False softness tends to overstate the atoms' thermal motion, and makes other values that hang on the lowest modes less sure. For Ag in S3 45% of the rms force isn't harmonic at 300 K, so that element's motion is rough from there. No separate long-range electric term is added to the phonons, so the splitting of longitudinal from transverse optical modes is missing at Γ and rough near it. Values above room temperature assume that the phase survives.

## Thermal conductivity of the lattice of polymorph S3

The phonons here are calculated in the learned interatomic potential that was used for the structure search.

Phonons carry heat in two ways. Each mode travels as a particle until it is scattered, which gives κ = Σ c·v·v·τ/V from its heat capacity c, group velocity v and lifetime τ. Where branches lie closer together than their widths, heat also passes between them like a wave. That second part, the coherence, comes from the terms of the Green–Kubo formula that join two different branches at one wave vector, each weighted by a Lorentzian of their difference in frequency with the sum of their widths. It is negligible in simple crystals, but its share grows with temperature, and it can dominate in large or soft cells. Both need the modes' widths, and so the cubic part of the energy.

### Polymorph S3

The structure (45 atoms in the primitive cell) is at rest in the potential, and its harmonic constants come from a supercell of 3060 atoms.

#### How anharmonic it is

Six supercells were drawn at each temperature from the harmonic phonons' own distribution of displacements, with zero-point motion and without modes under 0.3 THz. The measure is the rms of the force that the harmonic constants miss, over the rms of the whole force. The test's supercell is smaller than the phonons', and has harmonic constants of its own. Perturbation theory is taken here to be rough where that passes 0.4.

| T (K) | All atoms | Li | O | Rb | Ag | Sb | Tl |
| --- | --- | --- | --- | --- | --- | --- | --- |
| 100 | 0.178 | 0.262 | 0.169 | 0.177 | 0.326 | 0.185 | 0.199 |
| 300 | 0.215 | 0.313 | 0.205 | 0.291 | 0.453 | 0.208 | 0.337 |
| 600 | 0.277 | 0.328 | 0.270 | 0.343 | 0.648 | 0.252 | 0.490 |

#### Third-order force constants

Each atom of the primitive cell was moved by ±0.03 Å along each axis, together with each atom within 5.45 Å of it, in a supercell of 180 atoms. That took 78,732 supercells. From the force F on a third atom, Φ = −[F(+,+) − F(+,−) − F(−,+) + F(−,−)]/(4h²), where h is the step. The constants were kept for the 52,899 ordered sets of three atoms, the first in the primitive cell, that all lie within that range of one another. They should not depend on the order of the three, and averaging over the orders changed them by 0.68%. They should also sum to zero over any one atom, since moving the whole crystal costs nothing. The cut-off breaks that rule slightly, and restoring it changed them by 0.72%.

#### Widths

A mode decays into two others, or merges with one, at a rate given by the golden rule, and its width is that rate over 2π. The sum runs over a mesh of 100 wave vectors, of which 51 are distinct, with tetrahedra for the conservation of energy. Natural isotopes add a width that doesn't depend on temperature. Widths here are full widths in THz, and a lifetime is τ = 1/(2π × width). These are the optical modes at Γ. The rule fails for a mode that is wider than its frequency, and overstates the isotopes' width in a flat branch. No separate long-range electric term is added to the phonons, so the splitting of longitudinal from transverse optical modes is missing at Γ and rough near it.

| Mode | THz | Width at 100 K | 300 K | 600 K | From isotopes | Lifetime at 300 K (ps) |
| --- | --- | --- | --- | --- | --- | --- |
| 4 | 0.90 | 0.0146 | 0.0478 | 0.0970 | 0.0000 | 3.33 |
| 5 | 1.09 | 0.0133 | 0.0438 | 0.0889 | 0.0000 | 3.63 |
| 6 | 1.28 | 0.0119 | 0.0408 | 0.0836 | 0.0001 | 3.89 |
| 7 | 1.35 | 0.0106 | 0.0355 | 0.0724 | 0.0001 | 4.47 |
| 8 | 1.46 | 0.0429 | 0.1383 | 0.2791 | 0.0002 | 1.15 |
| 9 | 1.53 | 0.0407 | 0.1319 | 0.2663 | 0.0003 | 1.20 |
| 10 | 1.66 | 0.0177 | 0.0586 | 0.1188 | 0.0002 | 2.71 |
| 11 | 1.80 | 0.0214 | 0.0696 | 0.1412 | 0.0006 | 2.27 |
| 12 | 1.88 | 0.0207 | 0.0662 | 0.1339 | 0.0002 | 2.40 |
| 13 | 2.06 | 0.0123 | 0.0416 | 0.0854 | 0.0002 | 3.80 |
| 14 | 2.27 | 0.0341 | 0.1047 | 0.2103 | 0.0012 | 1.50 |
| 15 | 2.33 | 0.0134 | 0.0435 | 0.0884 | 0.0008 | 3.59 |
| 16 | 2.39 | 0.0316 | 0.0988 | 0.1997 | 0.0002 | 1.61 |
| 17 | 2.48 | 0.0727 | 0.2224 | 0.4467 | 0.0005 | 0.714 |
| 18 | 2.53 | 0.0646 | 0.1976 | 0.3972 | 0.0008 | 0.802 |
| 19 | 2.64 | 0.0122 | 0.0419 | 0.0868 | 0.0005 | 3.75 |
| 20 | 2.73 | 0.0496 | 0.1530 | 0.3083 | 0.0004 | 1.04 |
| 21 | 2.83 | 0.0103 | 0.0361 | 0.0755 | 0.0002 | 4.39 |
| 22 | 2.96 | 0.0267 | 0.0875 | 0.1783 | 0.0006 | 1.81 |
| 23 | 3.02 | 0.0216 | 0.0702 | 0.1434 | 0.0008 | 2.24 |
| 24 | 3.08 | 0.0220 | 0.0734 | 0.1507 | 0.0008 | 2.14 |
| 25 | 3.13 | 0.0243 | 0.0761 | 0.1540 | 0.0015 | 2.05 |
| 26 | 3.26 | 0.0275 | 0.0911 | 0.1865 | 0.0004 | 1.74 |
| 27 | 3.42 | 0.0540 | 0.1687 | 0.3422 | 0.0002 | 0.942 |
| 28 | 3.55 | 0.0340 | 0.1106 | 0.2261 | 0.0002 | 1.44 |
| 29 | 3.84 | 0.0322 | 0.1048 | 0.2144 | 0.0003 | 1.51 |
| 30 | 3.90 | 0.0350 | 0.1120 | 0.2292 | 0.0005 | 1.41 |
| 31 | 3.95 | 0.0306 | 0.0975 | 0.1990 | 0.0004 | 1.63 |
| 32 | 3.98 | 0.0290 | 0.0968 | 0.1985 | 0.0009 | 1.63 |
| 33 | 4.10 | 0.0329 | 0.1067 | 0.2191 | 0.0004 | 1.49 |
| 34 | 4.21 | 0.0211 | 0.0716 | 0.1485 | 0.0003 | 2.21 |
| 35 | 4.69 | 0.0123 | 0.0483 | 0.1067 | 0.0006 | 3.26 |
| 36 | 4.82 | 0.0175 | 0.0639 | 0.1383 | 0.0005 | 2.47 |
| 37 | 5.31 | 0.0233 | 0.0846 | 0.1800 | 0.0003 | 1.87 |
| 38 | 5.41 | 0.0295 | 0.0970 | 0.2006 | 0.0002 | 1.64 |
| 39 | 5.52 | 0.0231 | 0.0823 | 0.1733 | 0.0003 | 1.93 |
| 40 | 6.11 | 0.0332 | 0.1169 | 0.2466 | 0.0004 | 1.36 |
| 41 | 6.22 | 0.0333 | 0.1204 | 0.2536 | 0.0007 | 1.31 |
| 42 | 6.38 | 0.0343 | 0.1187 | 0.2500 | 0.0009 | 1.33 |
| 43 | 6.89 | 0.0331 | 0.1202 | 0.2561 | 0.0006 | 1.32 |
| 44 | 6.94 | 0.0291 | 0.1105 | 0.2352 | 0.0009 | 1.43 |
| 45 | 7.12 | 0.0258 | 0.0943 | 0.2003 | 0.0008 | 1.67 |
| 46 | 7.14 | 0.0211 | 0.0801 | 0.1701 | 0.0017 | 1.94 |
| 47 | 7.18 | 0.0320 | 0.1170 | 0.2466 | 0.0003 | 1.36 |
| 48 | 7.33 | 0.0284 | 0.1007 | 0.2123 | 0.0013 | 1.56 |
| 49 | 7.51 | 0.0381 | 0.1307 | 0.2746 | 0.0014 | 1.20 |
| 50 | 7.58 | 0.0207 | 0.0757 | 0.1612 | 0.0017 | 2.06 |
| 51 | 7.61 | 0.0210 | 0.0726 | 0.1529 | 0.0006 | 2.17 |
| 52 | 7.89 | 0.0164 | 0.0692 | 0.1519 | 0.0059 | 2.12 |
| 53 | 8.14 | 0.0230 | 0.0950 | 0.2102 | 0.0005 | 1.67 |
| 54 | 8.29 | 0.0375 | 0.1332 | 0.2833 | 0.0016 | 1.18 |
| 55 | 8.36 | 0.0332 | 0.1262 | 0.2720 | 0.0012 | 1.25 |
| 56 | 8.65 | 0.0257 | 0.1036 | 0.2291 | 0.0012 | 1.52 |
| 57 | 8.77 | 0.0272 | 0.1159 | 0.2581 | 0.0010 | 1.36 |
| 58 | 8.93 | 0.0185 | 0.0827 | 0.1829 | 0.0018 | 1.88 |
| 59 | 9.06 | 0.0200 | 0.0907 | 0.2014 | 0.0001 | 1.75 |
| 60 | 9.11 | 0.0222 | 0.0944 | 0.2088 | 0.0064 | 1.58 |
| 61 | 9.26 | 0.0192 | 0.0798 | 0.1741 | 0.0014 | 1.96 |
| 62 | 9.29 | 0.0183 | 0.0812 | 0.1791 | 0.0010 | 1.94 |
| 63 | 9.44 | 0.0284 | 0.1124 | 0.2442 | 0.0012 | 1.40 |
| 64 | 9.53 | 0.0326 | 0.1337 | 0.2931 | 0.0004 | 1.19 |
| 65 | 9.70 | 0.0266 | 0.1001 | 0.2155 | 0.0014 | 1.57 |
| 66 | 10.15 | 0.0415 | 0.1363 | 0.2877 | 0.0014 | 1.16 |
| 67 | 10.19 | 0.0309 | 0.1074 | 0.2267 | 0.0013 | 1.46 |
| 68 | 10.31 | 0.0412 | 0.1318 | 0.2743 | 0.0008 | 1.20 |
| 69 | 10.53 | 0.0372 | 0.1171 | 0.2427 | 0.0011 | 1.35 |
| 70 | 10.78 | 0.0408 | 0.1239 | 0.2566 | 0.0033 | 1.25 |
| 71 | 11.02 | 0.0523 | 0.1520 | 0.3107 | 0.0011 | 1.04 |
| 72 | 11.36 | 0.0543 | 0.1479 | 0.2988 | 0.0015 | 1.07 |
| 73 | 11.49 | 0.0451 | 0.1345 | 0.2763 | 0.0011 | 1.17 |
| 74 | 11.70 | 0.0325 | 0.1047 | 0.2195 | 0.0016 | 1.50 |
| 75 | 11.77 | 0.0412 | 0.1226 | 0.2538 | 0.0011 | 1.29 |
| 76 | 11.89 | 0.0409 | 0.1224 | 0.2525 | 0.0015 | 1.28 |
| 77 | 12.19 | 0.0536 | 0.1489 | 0.3014 | 0.0053 | 1.03 |
| 78 | 12.32 | 0.0418 | 0.1173 | 0.2398 | 0.0041 | 1.31 |
| 79 | 12.54 | 0.0628 | 0.1715 | 0.3484 | 0.0044 | 0.905 |
| 80 | 12.72 | 0.0383 | 0.1236 | 0.2602 | 0.0008 | 1.28 |
| 81 | 13.03 | 0.0591 | 0.1666 | 0.3399 | 0.0040 | 0.933 |
| 82 | 13.25 | 0.0638 | 0.2236 | 0.4701 | 0.0042 | 0.698 |
| 83 | 13.33 | 0.0697 | 0.2348 | 0.4924 | 0.0019 | 0.673 |
| 84 | 13.39 | 0.0609 | 0.1774 | 0.3647 | 0.0011 | 0.892 |
| 85 | 13.49 | 0.0623 | 0.2266 | 0.4797 | 0.0046 | 0.688 |
| 86 | 13.67 | 0.0688 | 0.2030 | 0.4144 | 0.0915 | 0.540 |
| 87 | 14.27 | 0.0489 | 0.1867 | 0.4079 | 0.0102 | 0.808 |
| 88 | 14.36 | 0.0550 | 0.1831 | 0.3891 | 0.0052 | 0.845 |
| 89 | 14.49 | 0.0527 | 0.1525 | 0.3135 | 0.0045 | 1.01 |
| 90 | 14.70 | 0.0550 | 0.1805 | 0.3811 | 0.0044 | 0.861 |
| 91 | 14.78 | 0.0546 | 0.1884 | 0.4015 | 0.0041 | 0.827 |
| 92 | 14.92 | 0.0545 | 0.1489 | 0.2993 | 0.0147 | 0.973 |
| 93 | 15.10 | 0.0515 | 0.1608 | 0.3339 | 0.0090 | 0.937 |
| 94 | 15.17 | 0.0569 | 0.1534 | 0.3108 | 0.0408 | 0.820 |
| 95 | 15.35 | 0.0594 | 0.1746 | 0.3547 | 0.2314 | 0.392 |
| 96 | 15.45 | 0.0649 | 0.1874 | 0.3807 | 0.0192 | 0.770 |
| 97 | 15.63 | 0.0752 | 0.2164 | 0.4393 | 0.1205 | 0.472 |
| 98 | 15.70 | 0.0737 | 0.1983 | 0.3979 | 0.1035 | 0.527 |
| 99 | 15.78 | 0.0625 | 0.1865 | 0.3836 | 0.0072 | 0.822 |
| 100 | 15.86 | 0.0776 | 0.2130 | 0.4284 | 0.0431 | 0.621 |
| 101 | 16.12 | 0.0742 | 0.2061 | 0.4165 | 0.0102 | 0.736 |
| 102 | 16.31 | 0.0795 | 0.2220 | 0.4508 | 0.0260 | 0.642 |
| 103 | 16.37 | 0.0904 | 0.2333 | 0.4659 | 0.0173 | 0.635 |
| 104 | 16.64 | 0.0729 | 0.1890 | 0.3757 | 0.0051 | 0.820 |
| 105 | 16.85 | 0.0928 | 0.2403 | 0.4798 | 0.0148 | 0.624 |
| 106 | 16.96 | 0.0857 | 0.2058 | 0.4035 | 0.0172 | 0.714 |
| 107 | 17.01 | 0.0763 | 0.1841 | 0.3620 | 0.0109 | 0.816 |
| 108 | 17.09 | 0.0902 | 0.2209 | 0.4347 | 0.0212 | 0.657 |
| 109 | 17.18 | 0.1020 | 0.2514 | 0.4941 | 0.0271 | 0.571 |
| 110 | 17.31 | 0.0883 | 0.2104 | 0.4109 | 0.0166 | 0.701 |
| 111 | 17.41 | 0.0850 | 0.1985 | 0.3870 | 0.0130 | 0.752 |
| 112 | 17.59 | 0.1182 | 0.2837 | 0.5536 | 0.0232 | 0.519 |
| 113 | 17.79 | 0.1038 | 0.2441 | 0.4762 | 0.0849 | 0.484 |
| 114 | 18.02 | 0.1411 | 0.3075 | 0.5914 | 0.0596 | 0.433 |
| 115 | 18.22 | 0.1624 | 0.3175 | 0.5940 | 0.0261 | 0.463 |
| 116 | 18.25 | 0.1185 | 0.2457 | 0.4668 | 0.0259 | 0.586 |
| 117 | 18.48 | 0.1404 | 0.2768 | 0.5186 | 0.0295 | 0.519 |
| 118 | 18.52 | 0.1326 | 0.2626 | 0.4921 | 0.0182 | 0.567 |
| 119 | 18.62 | 0.1365 | 0.2756 | 0.5187 | 0.0354 | 0.512 |
| 120 | 18.72 | 0.1290 | 0.2529 | 0.4721 | 0.0283 | 0.566 |
| 121 | 18.74 | 0.1286 | 0.2484 | 0.4623 | 0.0754 | 0.492 |
| 122 | 19.00 | 0.1405 | 0.2889 | 0.5459 | 0.0261 | 0.505 |
| 123 | 19.03 | 0.1294 | 0.2683 | 0.5067 | 0.0156 | 0.561 |
| 124 | 19.21 | 0.1241 | 0.2426 | 0.4529 | 0.0305 | 0.583 |
| 125 | 19.27 | 0.1258 | 0.2605 | 0.4918 | 0.0475 | 0.517 |
| 126 | 19.91 | 0.1530 | 0.2960 | 0.5494 | 0.0055 | 0.528 |
| 127 | 21.67 | 0.2547 | 0.4488 | 0.8159 | 0.0140 | 0.344 |
| 128 | 21.89 | 0.2872 | 0.4895 | 0.8819 | 0.0000 | 0.325 |
| 129 | 22.25 | 0.1762 | 0.2948 | 0.5283 | 0.0117 | 0.519 |
| 130 | 22.72 | 0.2411 | 0.4022 | 0.7187 | 0.0303 | 0.368 |
| 131 | 23.06 | 0.2625 | 0.4145 | 0.7285 | 0.0000 | 0.384 |
| 132 | 23.37 | 0.1904 | 0.3118 | 0.5535 | 0.0130 | 0.490 |
| 133 | 23.62 | 0.2206 | 0.3762 | 0.6752 | 0.0004 | 0.423 |
| 134 | 24.38 | 0.1879 | 0.2918 | 0.5081 | 0.0511 | 0.464 |
| 135 | 24.72 | 0.1759 | 0.2725 | 0.4736 | 0.0612 | 0.477 |

Over the whole mesh at 300 K, with the branches numbered by frequency and the means weighted by heat capacity:

| Branch | Mean THz | Heat capacity (kJ/(m³ K)) | Mean speed (km/s) | Mean width (THz) | Particle conductivity (mW/(m K)) |
| --- | --- | --- | --- | --- | --- |
| 1 | 0.78 | 21.0 | 0.843 | 0.0475 | 404.3 |
| 2 | 0.97 | 21.4 | 0.694 | 0.0476 | 45.0 |
| 3 | 1.10 | 21.4 | 0.539 | 0.0475 | 10.3 |
| 4 | 1.21 | 21.6 | 0.537 | 0.0545 | 11.6 |
| 5 | 1.31 | 21.6 | 0.455 | 0.0491 | 9.5 |
| 6 | 1.43 | 21.6 | 0.421 | 0.0631 | 6.9 |
| 7 | 1.52 | 21.5 | 0.376 | 0.0717 | 4.9 |
| 8 | 1.61 | 21.5 | 0.385 | 0.0812 | 3.1 |
| 9 | 1.71 | 21.5 | 0.447 | 0.0709 | 4.8 |
| 10 | 1.79 | 21.5 | 0.336 | 0.0664 | 2.7 |
| 11 | 1.90 | 21.5 | 0.566 | 0.0703 | 6.9 |
| 12 | 2.03 | 21.5 | 0.608 | 0.0707 | 9.3 |
| 13 | 2.17 | 21.4 | 1.350 | 0.0646 | 99.7 |
| 14 | 2.28 | 21.4 | 0.640 | 0.0887 | 12.9 |
| 15 | 2.35 | 21.4 | 0.565 | 0.0813 | 12.0 |
| 16 | 2.42 | 21.4 | 0.648 | 0.0938 | 11.2 |
| 17 | 2.52 | 21.4 | 0.562 | 0.1083 | 5.8 |
| 18 | 2.61 | 21.3 | 0.655 | 0.1196 | 8.5 |
| 19 | 2.71 | 21.3 | 0.581 | 0.1060 | 6.9 |
| 20 | 2.83 | 21.3 | 0.680 | 0.1126 | 8.7 |
| 21 | 2.94 | 21.3 | 0.559 | 0.1004 | 6.1 |
| 22 | 3.02 | 21.2 | 0.576 | 0.0947 | 5.9 |
| 23 | 3.14 | 21.2 | 0.457 | 0.0962 | 3.4 |
| 24 | 3.25 | 21.2 | 0.731 | 0.1036 | 16.3 |
| 25 | 3.35 | 21.1 | 0.608 | 0.1106 | 11.4 |
| 26 | 3.47 | 21.1 | 0.686 | 0.1139 | 10.3 |
| 27 | 3.58 | 21.1 | 0.963 | 0.0978 | 22.8 |
| 28 | 3.69 | 21.0 | 1.270 | 0.0948 | 48.4 |
| 29 | 3.81 | 21.0 | 1.140 | 0.0969 | 33.6 |
| 30 | 3.92 | 21.0 | 1.378 | 0.0968 | 56.9 |
| 31 | 4.04 | 20.9 | 1.407 | 0.0978 | 45.5 |
| 32 | 4.18 | 20.9 | 1.228 | 0.0993 | 45.3 |
| 33 | 4.34 | 20.8 | 1.310 | 0.0955 | 40.4 |
| 34 | 4.49 | 20.7 | 1.240 | 0.0779 | 37.2 |
| 35 | 4.65 | 20.7 | 1.515 | 0.0694 | 86.7 |
| 36 | 4.83 | 20.6 | 1.235 | 0.0647 | 46.1 |
| 37 | 5.00 | 20.5 | 1.666 | 0.0670 | 92.7 |
| 38 | 5.31 | 20.4 | 1.989 | 0.0809 | 80.2 |
| 39 | 5.67 | 20.2 | 2.816 | 0.0867 | 231.9 |
| 40 | 5.91 | 20.1 | 1.856 | 0.1002 | 95.1 |
| 41 | 6.09 | 20.0 | 1.066 | 0.1131 | 20.6 |
| 42 | 6.30 | 19.9 | 0.912 | 0.1100 | 15.2 |
| 43 | 6.56 | 19.8 | 2.121 | 0.0903 | 77.8 |
| 44 | 6.70 | 19.7 | 1.654 | 0.0894 | 46.5 |
| 45 | 6.85 | 19.6 | 1.429 | 0.0975 | 40.5 |
| 46 | 7.01 | 19.5 | 0.663 | 0.1088 | 5.8 |
| 47 | 7.15 | 19.4 | 0.663 | 0.1039 | 5.3 |
| 48 | 7.30 | 19.4 | 0.456 | 0.1032 | 3.2 |
| 49 | 7.47 | 19.2 | 0.617 | 0.1061 | 5.5 |
| 50 | 7.58 | 19.2 | 0.445 | 0.1050 | 2.5 |
| 51 | 7.72 | 19.1 | 0.788 | 0.0926 | 11.8 |
| 52 | 7.86 | 19.0 | 0.645 | 0.0969 | 7.6 |
| 53 | 8.04 | 18.9 | 0.728 | 0.1049 | 7.0 |
| 54 | 8.20 | 18.8 | 1.118 | 0.1032 | 21.2 |
| 55 | 8.34 | 18.7 | 0.749 | 0.0961 | 9.2 |
| 56 | 8.53 | 18.6 | 0.832 | 0.0963 | 8.3 |
| 57 | 8.69 | 18.5 | 0.656 | 0.1082 | 4.4 |
| 58 | 8.87 | 18.4 | 0.381 | 0.1046 | 2.3 |
| 59 | 9.01 | 18.3 | 0.351 | 0.1063 | 1.7 |
| 60 | 9.12 | 18.2 | 0.401 | 0.1081 | 2.5 |
| 61 | 9.25 | 18.1 | 0.433 | 0.1095 | 2.4 |
| 62 | 9.40 | 18.0 | 0.556 | 0.1181 | 3.7 |
| 63 | 9.64 | 17.8 | 0.880 | 0.1147 | 9.1 |
| 64 | 9.82 | 17.7 | 0.654 | 0.1119 | 6.6 |
| 65 | 10.02 | 17.6 | 0.810 | 0.1154 | 7.8 |
| 66 | 10.20 | 17.4 | 0.902 | 0.1326 | 10.5 |
| 67 | 10.35 | 17.3 | 0.691 | 0.1241 | 5.2 |
| 68 | 10.50 | 17.2 | 0.568 | 0.1246 | 3.8 |
| 69 | 10.66 | 17.1 | 0.603 | 0.1209 | 4.0 |
| 70 | 10.85 | 16.9 | 0.628 | 0.1200 | 6.0 |
| 71 | 11.06 | 16.8 | 0.971 | 0.1320 | 10.1 |
| 72 | 11.22 | 16.7 | 0.693 | 0.1448 | 4.4 |
| 73 | 11.42 | 16.5 | 0.680 | 0.1240 | 4.6 |
| 74 | 11.60 | 16.4 | 0.619 | 0.1298 | 3.8 |
| 75 | 11.81 | 16.2 | 0.707 | 0.1179 | 4.5 |
| 76 | 11.98 | 16.1 | 0.631 | 0.1183 | 3.5 |
| 77 | 12.18 | 15.9 | 0.514 | 0.1194 | 2.6 |
| 78 | 12.34 | 15.8 | 0.608 | 0.1190 | 3.3 |
| 79 | 12.55 | 15.6 | 0.580 | 0.1413 | 2.5 |
| 80 | 12.81 | 15.4 | 0.518 | 0.1646 | 1.8 |
| 81 | 12.99 | 15.3 | 0.283 | 0.1772 | 0.5 |
| 82 | 13.27 | 15.1 | 0.522 | 0.2054 | 1.5 |
| 83 | 13.54 | 14.9 | 0.790 | 0.2421 | 3.4 |
| 84 | 13.71 | 14.7 | 1.185 | 0.2304 | 6.5 |
| 85 | 13.82 | 14.6 | 1.138 | 0.2253 | 5.6 |
| 86 | 13.94 | 14.5 | 1.106 | 0.2043 | 5.3 |
| 87 | 14.29 | 14.3 | 0.450 | 0.1781 | 1.2 |
| 88 | 14.43 | 14.1 | 0.432 | 0.1816 | 1.0 |
| 89 | 14.56 | 14.0 | 0.326 | 0.1938 | 0.5 |
| 90 | 14.67 | 14.0 | 0.433 | 0.1913 | 0.9 |
| 91 | 14.79 | 13.9 | 0.358 | 0.1993 | 0.6 |
| 92 | 14.90 | 13.8 | 0.465 | 0.2112 | 0.9 |
| 93 | 15.04 | 13.7 | 0.692 | 0.2001 | 2.4 |
| 94 | 15.14 | 13.6 | 0.544 | 0.2031 | 1.7 |
| 95 | 15.29 | 13.5 | 0.653 | 0.2971 | 2.3 |
| 96 | 15.42 | 13.3 | 0.518 | 0.2187 | 1.1 |
| 97 | 15.60 | 13.2 | 0.290 | 0.3037 | 0.3 |
| 98 | 15.70 | 13.1 | 0.381 | 0.3192 | 0.4 |
| 99 | 15.83 | 13.0 | 0.538 | 0.2634 | 1.1 |
| 100 | 15.99 | 12.9 | 0.754 | 0.2382 | 2.2 |
| 101 | 16.19 | 12.7 | 0.789 | 0.2257 | 2.5 |
| 102 | 16.34 | 12.6 | 0.708 | 0.2382 | 2.3 |
| 103 | 16.50 | 12.5 | 0.512 | 0.2429 | 1.2 |
| 104 | 16.66 | 12.4 | 0.642 | 0.2285 | 1.4 |
| 105 | 16.81 | 12.2 | 0.638 | 0.2373 | 1.4 |
| 106 | 16.96 | 12.1 | 0.647 | 0.2314 | 1.4 |
| 107 | 17.07 | 12.0 | 0.602 | 0.2250 | 1.4 |
| 108 | 17.17 | 12.0 | 0.517 | 0.2098 | 1.0 |
| 109 | 17.28 | 11.9 | 0.621 | 0.2386 | 1.3 |
| 110 | 17.41 | 11.8 | 0.667 | 0.2481 | 1.3 |
| 111 | 17.57 | 11.7 | 0.563 | 0.2986 | 0.9 |
| 112 | 17.74 | 11.5 | 0.458 | 0.3372 | 0.5 |
| 113 | 17.92 | 11.4 | 0.448 | 0.3176 | 0.5 |
| 114 | 18.08 | 11.3 | 0.501 | 0.3605 | 0.6 |
| 115 | 18.27 | 11.1 | 0.364 | 0.3246 | 0.3 |
| 116 | 18.41 | 11.0 | 0.327 | 0.3639 | 0.3 |
| 117 | 18.50 | 10.9 | 0.256 | 0.3233 | 0.1 |
| 118 | 18.58 | 10.9 | 0.259 | 0.3502 | 0.2 |
| 119 | 18.66 | 10.8 | 0.272 | 0.3335 | 0.2 |
| 120 | 18.76 | 10.7 | 0.305 | 0.3181 | 0.2 |
| 121 | 18.85 | 10.7 | 0.361 | 0.3320 | 0.3 |
| 122 | 18.99 | 10.6 | 0.641 | 0.3220 | 1.0 |
| 123 | 19.16 | 10.4 | 0.774 | 0.2843 | 1.5 |
| 124 | 19.39 | 10.3 | 1.174 | 0.2960 | 3.0 |
| 125 | 19.75 | 10.0 | 1.004 | 0.2958 | 3.5 |
| 126 | 20.14 | 9.7 | 1.672 | 0.3237 | 8.2 |
| 127 | 21.58 | 8.7 | 0.478 | 0.5102 | 0.3 |
| 128 | 22.03 | 8.4 | 0.813 | 0.4457 | 1.1 |
| 129 | 22.37 | 8.2 | 0.676 | 0.3361 | 0.7 |
| 130 | 22.77 | 7.9 | 0.608 | 0.3847 | 0.5 |
| 131 | 23.22 | 7.6 | 0.675 | 0.4336 | 0.5 |
| 132 | 23.48 | 7.5 | 0.628 | 0.3630 | 0.6 |
| 133 | 23.81 | 7.3 | 1.039 | 0.4235 | 1.7 |
| 134 | 24.40 | 6.9 | 0.591 | 0.3076 | 0.6 |
| 135 | 24.79 | 6.7 | 0.840 | 0.3472 | 1.4 |

The heat capacity comes to 2.21 MJ/(m³ K), and the last column to 2.18 W/(m K). The mean mode moves at 0.77 km/s and has a width of 0.15 THz, against a mean spacing between branches of 25.52/135 = 0.19 THz. Weighted by the particle conductivity, the median speed is 3.33 km/s, the median lifetime 3.0 ps and the median mean free path 9.5 nm.

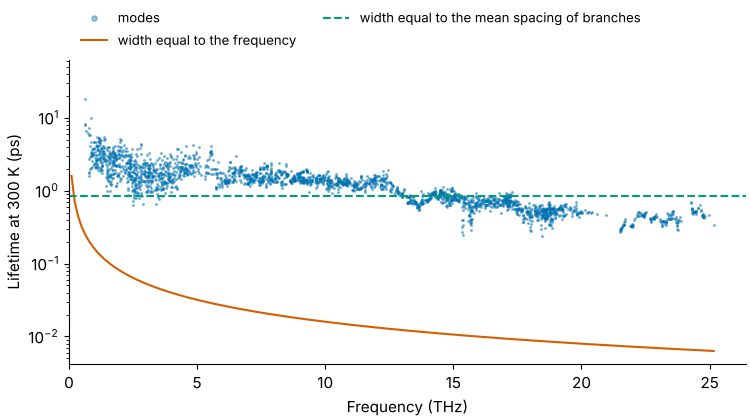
The lifetimes at 300 K of 2,500 modes of S3, picked at random from the mesh's distinct wave vectors. Modes below the dashed line overlap their neighbours, as do some above it where branches crowd. Below the solid line a mode would hardly oscillate, and none of those drawn lies there.

#### The conductivity

Conductivities are in W/(m K). x, y and z are the Cartesian axes in which the conventional cell's unit vectors are a = (1.000, 0.003, −0.001), b = (−0.412, 0.911, −0.001), c = (−0.023, −0.305, 0.952).

| T (K) | xx | yy | zz | yz | xz | xy | Mean as particles | Mean between branches | Mean in total | Width ÷ frequency, capped at 100%, mean by heat capacity |
| --- | --- | --- | --- | --- | --- | --- | --- | --- | --- | --- |
| 50 | 2.864 | 7.734 | 9.772 | 3.478 | −1.493 | −2.976 | 6.726 | 0.063 | 6.790 | 0.5% |
| 100 | 2.697 | 8.319 | 5.375 | 1.668 | 0.087 | −3.309 | 5.244 | 0.220 | 5.464 | 0.9% |
| 150 | 2.271 | 6.997 | 3.972 | 1.156 | 0.345 | −2.754 | 4.026 | 0.387 | 4.413 | 1.2% |
| 200 | 1.960 | 5.896 | 3.266 | 0.908 | 0.414 | −2.279 | 3.169 | 0.538 | 3.707 | 1.5% |
| 300 | 1.619 | 4.594 | 2.590 | 0.669 | 0.457 | −1.711 | 2.184 | 0.750 | 2.934 | 2.1% |
| 400 | 1.438 | 3.884 | 2.260 | 0.551 | 0.469 | −1.401 | 1.659 | 0.869 | 2.527 | 2.7% |
| 500 | 1.322 | 3.429 | 2.055 | 0.479 | 0.468 | −1.205 | 1.336 | 0.933 | 2.269 | 3.3% |
| 600 | 1.237 | 3.107 | 1.911 | 0.430 | 0.462 | −1.067 | 1.117 | 0.968 | 2.085 | 3.9% |
| 750 | 1.145 | 2.760 | 1.755 | 0.378 | 0.448 | −0.921 | 0.897 | 0.990 | 1.887 | 4.9% |
| 900 | 1.076 | 2.510 | 1.641 | 0.341 | 0.433 | −0.816 | 0.749 | 0.993 | 1.742 | 5.9% |

At 300 K the principal values are 0.594, 2.77 and 5.44, and the terms between branches give 26% of the mean. From 300 to 600 K the mean goes as T to the power −0.49, where particles with a classical heat capacity would give −1. The value at 50 K hangs on few modes, and is the least sure.

With the heat capacity C, the mean conductivity gives the diffusivity κ/C, which sets how fast a change of temperature spreads, and the effusivity √(κC), which sets how much heat a surface takes up.

| T (K) | κ (W/(m K)) | C (MJ/(m³ K)) | Diffusivity (mm²/s) | Effusivity (W √s/(m² K)) |
| --- | --- | --- | --- | --- |
| 100 | 5.46 | 0.968 | 5.65 | 2300 |
| 300 | 2.93 | 2.21 | 1.33 | 2550 |
| 600 | 2.08 | 2.70 | 0.774 | 2370 |

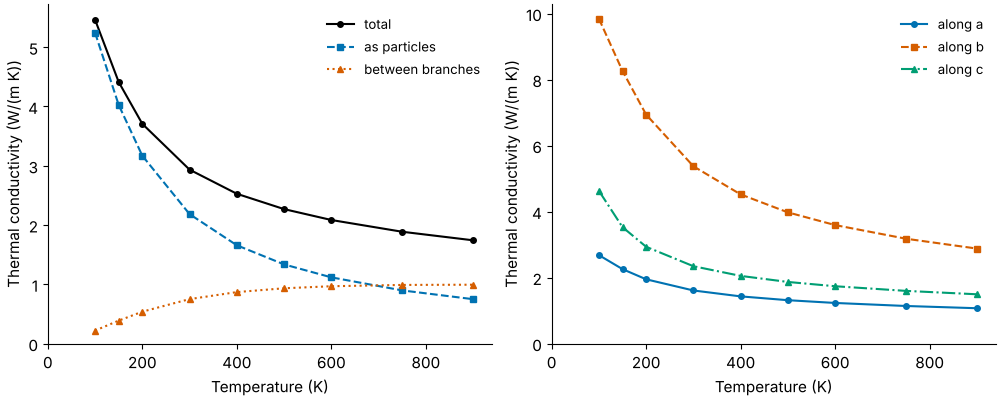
The lattice's thermal conductivity of S3, from the first run (on a mesh, with Lorentzian lines), as the mean over directions with its two parts (left), and in total along the conventional cell's axes (right).

#### Which phonons carry it

| Frequency (THz) | Particle conductivity at 300 K (mW/(m K)) |
| --- | --- |
| 0.00 to 1.28 | 476.8 |
| 1.28 to 2.55 | 181.9 |
| 2.55 to 3.83 | 142.6 |
| 3.83 to 5.11 | 509.4 |
| 5.11 to 6.38 | 459.7 |
| 6.38 to 7.66 | 154.9 |
| 7.66 to 8.94 | 70.5 |
| 8.94 to 10.21 | 43.5 |
| 10.21 to 11.49 | 38.9 |
| 11.49 to 12.77 | 20.9 |
| 12.77 to 14.04 | 20.3 |
| 14.04 to 15.32 | 15.1 |
| 15.32 to 16.60 | 11.3 |
| 16.60 to 17.87 | 10.6 |
| 17.87 to 19.15 | 4.0 |
| 19.15 to 20.42 | 14.3 |
| 20.42 to 21.70 | 1.9 |
| 21.70 to 22.98 | 2.4 |
| 22.98 to 24.25 | 2.4 |
| 24.25 to 25.53 | 2.4 |

| Mean free path up to (nm) | Share of the particle conductivity |
| --- | --- |
| 0.48 | 1.1% |
| 0.96 | 5.0% |
| 1.9 | 13.3% |
| 3.9 | 25.0% |
| 7.7 | 44.3% |
| 15 | 63.2% |
| 31 | 82.5% |
| 62 | 83.9% |
| 124 | 83.9% |
| 247 | 83.9% |

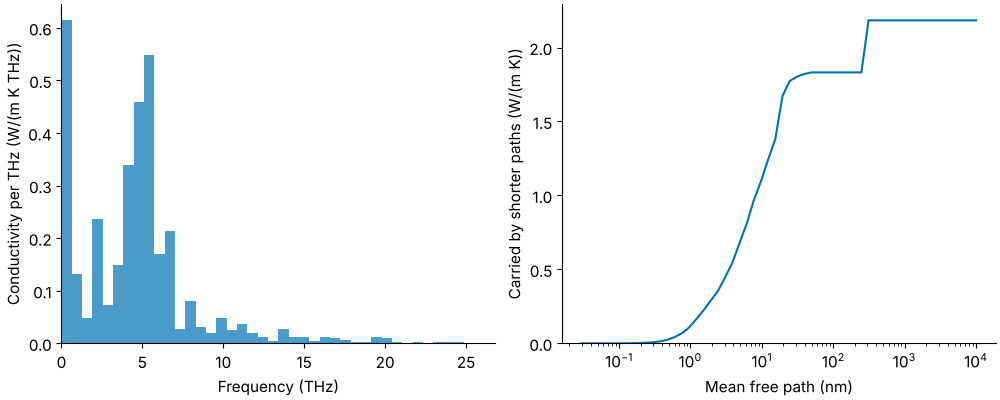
Which phonons of S3 carry the particle part of the conductivity at 300 K, by frequency (left) and accumulated over mean free path (right). Half of it comes from under 4.7 THz, and half from paths shorter than 9.5 nm.

Walls a distance L apart add a rate of about v/L to each mode. This is the mean conductivity with them, taking the terms between branches as unchanged, beside that of an isotopically pure crystal.

| T (K) | Large crystal | L = 10 nm | L = 30 nm | L = 100 nm | L = 1,000 nm | No isotopes |
| --- | --- | --- | --- | --- | --- | --- |
| 100 | 5.46 | 1.47 | 2.37 | 3.39 | 4.70 | 5.55 |
| 300 | 2.93 | 1.84 | 2.22 | 2.52 | 2.84 | 2.95 |
| 600 | 2.08 | 1.68 | 1.83 | 1.95 | 2.06 | 2.09 |

#### Convergence

At 300 K, as means over directions in W/(m K):

| Run | Wave vectors | Range of the constants (Å) | As particles | Between branches | Total |
| --- | --- | --- | --- | --- | --- |
| Main | 100 | 5.45 | 2.184 | 0.750 | 2.934 |
| Coarser mesh | 36 | 5.45 | 1.631 | 0.723 | 2.354 |
| Coarser mesh and shorter range | 36 | 4.47 | 1.566 | 0.727 | 2.293 |

The runs' differences give an error bar on the mean at 300 K. Where the finer mesh gives more, what a mesh misses is taken to go as its spacing.

| Source | Arithmetic | Change (W/(m K)) |
| --- | --- | --- |
| Mesh, carried on to an endless one | (2.934 − 2.354)/(∛(100/36) − 1) | 1.430 |
| Range of the constants | 2.293 − 2.354 | −0.061 |

The root of the sum of their squares is 1.431 W/(m K).

A finite mesh misses the longest sound waves, and relaxation times treat collisions that keep the crystal momentum as if they resisted the flow. Both tend to make the value too low, and leaving out four-phonon scattering and defects makes it too high.

### The polymorph's values

At 300 K the mean is 2.9 ± 1.4 W/(m K). That bar is the mean's alone, and covers the mesh and the range of the third-order constants, but those constants weren't tested against DFT for S3. It doesn't cover the harmonic supercell's size, four-phonon scattering, the shift of frequencies with temperature or defects, which may matter more.

At 300 K S3 conducts 1.61, 5.37 and 2.34 W/(m K) along its conventional axes a, b and c. Half of its particle part comes from mean free paths under 9.5 nm, and grains of 30 nm would bring the mean down to 2.22 W/(m K).

In S3 a coarser mesh changes the value at 300 K by −20%, so it isn't converged to better than that. In S3 a single mode and its images carry 16% of the particle part, which a finer mesh may change. With the force constants interpolated between the supercell's own wave vectors, S3 has imaginary modes down to 0.55i THz, which are left out of any sum that meets them. At q = (1/5, 0, 0) in the conventional cell's reciprocal axes, interpolation gives 0.55i THz, and a supercell that holds that wave vector gives 0.54 THz. So that mode is an artefact of the interpolation. False softness tends to overstate the atoms' thermal motion, and makes other values that hang on the lowest modes less sure. For Ag in S3 45% of the rms force isn't harmonic at 300 K, so that element's motion is rough from there. No separate long-range electric term is added to the phonons, so the splitting of longitudinal from transverse optical modes is missing at Γ and rough near it. The values are for a perfect crystal, and assume that the phase survives at each temperature.



## Powder patterns and thermal motion of polymorph S3

DFT here is VASP in r²SCAN+rVV10.

The phonons here are calculated in the learned interatomic potential that was used for the structure search.

A powder pattern is how a laboratory would recognise the phase. The lines' places follow from the cell by Bragg's law, λ = 2d sin θ, and their strengths from the structure factor F = Σ f·exp(−2π² g·U·g)·exp(2πi g·r), summed over the atoms. Here g is the reciprocal vector of length 1/d, r an atom's place, U its tensor of mean square displacements, and f its scattering strength. For X-rays f starts at the atomic number and falls with sin θ/λ, and for neutrons it's a fixed length, which doesn't grow with the atomic number. Both come from standard tables for neutral, natural atoms. The wavelength is set to λ = 1.5406 Å (copper Kα₁) throughout.

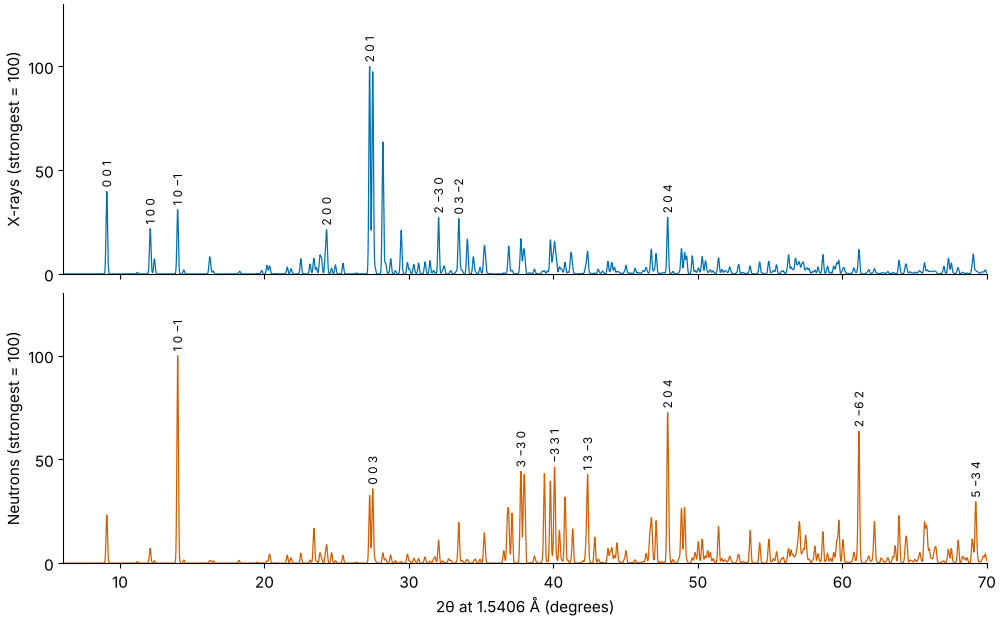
The calculated powder pattern of S3, for X-rays (top) and neutrons (bottom). Lines are given a full width of 0.12°, and some strong peaks are labelled, in the conventional cell of S3, by the reflection that adds the most at their top.

### Polymorph S3

DFT's static cell, in P1, has a = 8.102, b = 9.069 and c = 10.163 Å, with α = 105.6°, β = 91.1° and γ = 114.3°. The thermal strain comes from the learned potential's phonons in twelve strained cells. To first order it is the elastic compliance times Σ E·γ/V, where E is a mode's energy with its zero-point part, γ its Grüneisen tensor and V the volume. At 300 K that gives 0.45%, 0.33% and 0.41% along a, b and c. The cell then has a = 8.139, b = 9.099 and c = 10.204 Å, with α = 105.4°, β = 91.3° and γ = 114.5°, which is 1.1% larger in volume. The fractional coordinates are left as DFT's.

#### Thermal motion

An atom of mass m has U = Σ E·e·e*/(m·ω²), averaged over the mesh's wave vectors and summed over the branches, where E is a mode's energy with its zero-point part and e the atom's part of its eigenvector. These come from the learned potential's harmonic phonons, on a mesh of 8×8×6. A finite mesh misses a little of the longest waves' motion. At 300 K the distinct sites have the following, in Å², with B = 8π²U for the mean.

| Element and Wyckoff letter | x | y | z | Least U | Middle | Greatest | Mean U | B |
| --- | --- | --- | --- | --- | --- | --- | --- | --- |
| Li a | 0.9955 | 0.6034 | 0.7891 | 0.0079 | 0.0098 | 0.0133 | 0.0103 | 0.81 |
| Li a | 0.0124 | 0.9299 | 0.7840 | 0.0092 | 0.0102 | 0.0150 | 0.0115 | 0.91 |
| O a | 0.2398 | 0.2190 | 0.4467 | 0.0058 | 0.0064 | 0.0104 | 0.0076 | 0.60 |
| O a | 0.8639 | 0.8161 | 0.5973 | 0.0057 | 0.0072 | 0.0076 | 0.0068 | 0.54 |
| O a | 0.0804 | 0.9256 | 0.2320 | 0.0047 | 0.0092 | 0.0115 | 0.0085 | 0.67 |
| O a | 0.5499 | 0.4093 | 0.7158 | 0.0059 | 0.0067 | 0.0100 | 0.0075 | 0.60 |
| O a | 0.1363 | 0.0323 | 0.9760 | 0.0057 | 0.0066 | 0.0079 | 0.0067 | 0.53 |
| O a | 0.5707 | 0.1796 | 0.4637 | 0.0044 | 0.0098 | 0.0139 | 0.0094 | 0.74 |
| O a | 0.8193 | 0.6134 | 0.0761 | 0.0057 | 0.0065 | 0.0094 | 0.0072 | 0.57 |
| O a | 0.4224 | 0.2168 | 0.2334 | 0.0055 | 0.0067 | 0.0099 | 0.0074 | 0.58 |
| O a | 0.8690 | 0.3999 | 0.8288 | 0.0042 | 0.0078 | 0.0164 | 0.0095 | 0.75 |
| O a | 0.2536 | 0.8769 | 0.4439 | 0.0053 | 0.0070 | 0.0115 | 0.0080 | 0.63 |
| O a | 0.8567 | 0.4912 | 0.6073 | 0.0055 | 0.0065 | 0.0069 | 0.0063 | 0.50 |
| O a | 0.1016 | 0.5950 | 0.2167 | 0.0046 | 0.0096 | 0.0118 | 0.0087 | 0.68 |
| O a | 0.5569 | 0.0703 | 0.7114 | 0.0057 | 0.0072 | 0.0099 | 0.0076 | 0.60 |
| O a | 0.1301 | 0.7052 | 0.9727 | 0.0055 | 0.0062 | 0.0078 | 0.0065 | 0.51 |
| O a | 0.5940 | 0.8433 | 0.4480 | 0.0046 | 0.0094 | 0.0139 | 0.0093 | 0.74 |
| O a | 0.8152 | 0.2762 | 0.0563 | 0.0056 | 0.0065 | 0.0085 | 0.0069 | 0.54 |
| O a | 0.4273 | 0.8951 | 0.2306 | 0.0055 | 0.0070 | 0.0110 | 0.0078 | 0.62 |
| O a | 0.8806 | 0.0581 | 0.8222 | 0.0044 | 0.0079 | 0.0218 | 0.0113 | 0.89 |
| O a | 0.2541 | 0.5612 | 0.4432 | 0.0058 | 0.0066 | 0.0105 | 0.0076 | 0.60 |
| O a | 0.8547 | 0.1557 | 0.5874 | 0.0060 | 0.0067 | 0.0084 | 0.0070 | 0.55 |
| O a | 0.0903 | 0.2620 | 0.2208 | 0.0046 | 0.0090 | 0.0110 | 0.0082 | 0.65 |
| O a | 0.5518 | 0.7484 | 0.7055 | 0.0058 | 0.0075 | 0.0100 | 0.0078 | 0.61 |
| O a | 0.1447 | 0.3731 | 0.9775 | 0.0058 | 0.0067 | 0.0090 | 0.0072 | 0.57 |
| O a | 0.5774 | 0.5088 | 0.4596 | 0.0045 | 0.0091 | 0.0129 | 0.0088 | 0.70 |
| O a | 0.8189 | 0.9548 | 0.0726 | 0.0056 | 0.0068 | 0.0105 | 0.0077 | 0.60 |
| O a | 0.4369 | 0.5489 | 0.2293 | 0.0058 | 0.0067 | 0.0098 | 0.0074 | 0.59 |
| O a | 0.8639 | 0.7318 | 0.8328 | 0.0044 | 0.0069 | 0.0126 | 0.0079 | 0.63 |
| Rb a | 0.2026 | 0.3903 | 0.7022 | 0.0087 | 0.0116 | 0.0319 | 0.0174 | 1.37 |
| Rb a | 0.4904 | 0.9469 | 0.9813 | 0.0095 | 0.0117 | 0.0260 | 0.0157 | 1.24 |
| Rb a | 0.4826 | 0.3398 | 0.9846 | 0.0100 | 0.0135 | 0.0196 | 0.0144 | 1.13 |
| Ag a | 0.8849 | 0.0713 | 0.3479 | 0.0102 | 0.0246 | 0.0311 | 0.0219 | 1.73 |
| Ag a | 0.7917 | 0.7117 | 0.3247 | 0.0123 | 0.0254 | 0.0330 | 0.0236 | 1.86 |
| Sb a | 0.9725 | 0.8291 | 0.0361 | 0.0034 | 0.0043 | 0.0065 | 0.0048 | 0.38 |
| Sb a | 0.3321 | 0.0528 | 0.3432 | 0.0033 | 0.0043 | 0.0078 | 0.0052 | 0.41 |
| Sb a | 0.6954 | 0.2763 | 0.6527 | 0.0034 | 0.0043 | 0.0063 | 0.0046 | 0.37 |
| Sb a | 0.9855 | 0.4942 | 0.0256 | 0.0033 | 0.0044 | 0.0062 | 0.0046 | 0.36 |
| Sb a | 0.3497 | 0.7194 | 0.3251 | 0.0034 | 0.0044 | 0.0079 | 0.0052 | 0.41 |
| Sb a | 0.7135 | 0.9491 | 0.6434 | 0.0033 | 0.0045 | 0.0070 | 0.0050 | 0.39 |
| Sb a | 0.9838 | 0.1637 | 0.0228 | 0.0034 | 0.0044 | 0.0066 | 0.0048 | 0.38 |
| Sb a | 0.3349 | 0.3847 | 0.3387 | 0.0034 | 0.0043 | 0.0074 | 0.0051 | 0.40 |
| Sb a | 0.6919 | 0.6104 | 0.6526 | 0.0033 | 0.0044 | 0.0066 | 0.0048 | 0.38 |
| Tl a | 0.2315 | 0.7893 | 0.6396 | 0.0064 | 0.0160 | 0.0195 | 0.0140 | 1.10 |
| Tl a | 0.8241 | 0.3830 | 0.3335 | 0.0092 | 0.0242 | 0.0311 | 0.0215 | 1.70 |

| T (K) | Mean U of Li | Mean U of O | Mean U of Rb | Mean U of Ag | Mean U of Sb | Mean U of Tl |
| --- | --- | --- | --- | --- | --- | --- |
| 0 | 0.0055 | 0.0030 | 0.0025 | 0.0026 | 0.0009 | 0.0017 |
| 100 | 0.0066 | 0.0040 | 0.0057 | 0.0079 | 0.0019 | 0.0061 |
| 200 | 0.0085 | 0.0058 | 0.0107 | 0.0153 | 0.0033 | 0.0119 |
| 300 | 0.0109 | 0.0079 | 0.0158 | 0.0228 | 0.0049 | 0.0178 |
| 400 | 0.0135 | 0.0101 | 0.0210 | 0.0303 | 0.0065 | 0.0236 |
| 600 | 0.0192 | 0.0146 | 0.0314 | 0.0453 | 0.0096 | 0.0354 |
| 900 | 0.0280 | 0.0216 | 0.0471 | 0.0679 | 0.0144 | 0.0531 |

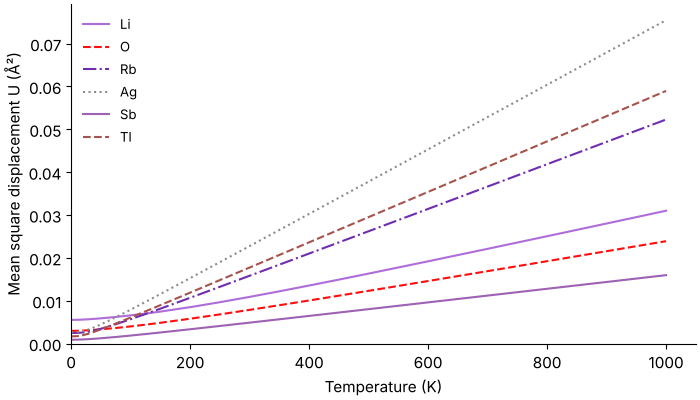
The harmonic mean square displacement along one direction in S3, averaged over directions and over each element's atoms. What remains at 0 K is zero-point motion.

#### The strongest X-ray line, worked through

For 2 0 1, d = 3.2664 Å, so 2θ = 27.28° and sin θ/λ = 0.1531 per Å. Each element's sum is over its atoms in the calculated cell of 45, and holds their phases and thermal factors.

| Element | f (electrons) | Sum, real part | Imaginary part |
| --- | --- | --- | --- |
| Li | 1.89 | 0.539 | −1.877 |
| O | 6.42 | −2.831 | −0.921 |
| Rb | 31.53 | 2.653 | 0.077 |
| Ag | 40.98 | 1.486 | 0.123 |
| Sb | 43.86 | 8.736 | 0.966 |
| Tl | 72.65 | 1.718 | 0.474 |

Adding f times each sum gives |F| = 639.7 electrons. The line's strength is |F|² times the number of equivalent reflections, 2, times the Lorentz and polarisation factor (1 + cos²2θ)/(sin²θ·cos θ) = 33.1. Neutrons have the same form without the factor 1 + cos²2θ.

#### Lines

From 2θ = 3.1° to 70°, 249 distinct reflections reach 1% of the strongest for X-rays or for neutrons. These are the 150 strongest. Reflections that overlap are listed apart.

| h k l | d (Å) | 2θ (°) | Equivalents | X-ray F (electrons) | X-ray strength (strongest = 100) | Neutron F (fm) | Neutron strength (strongest = 100) |
| --- | --- | --- | --- | --- | --- | --- | --- |
| 0 0 1 | 9.7240 | 9.09 | 2 | 130.7 | 39.8 | 21.4 | 23.2 |
| 1 0 0 | 7.3192 | 12.08 | 2 | 98.2 | 12.6 | 14.6 | 6.1 |
| 0 1 −1 | 7.3021 | 12.11 | 2 | 87.7 | 10.0 | 6.4 | 1.2 |
| 1 −1 0 | 7.1427 | 12.38 | 2 | 76.7 | 7.3 | 6.4 | 1.1 |
| 1 0 −1 | 6.3243 | 13.99 | 2 | 178.6 | 31.0 | 68.2 | 100.0 |
| 1 0 1 | 5.4650 | 16.21 | 2 | 103.4 | 7.7 | 7.9 | 1.0 |
| 1 −2 1 | 4.3976 | 20.18 | 2 | 94.8 | 4.1 | 10.0 | 1.0 |
| 1 −2 0 | 4.3576 | 20.36 | 2 | 83.8 | 3.2 | 17.7 | 3.2 |
| 0 2 −1 | 4.1149 | 21.58 | 2 | 91.7 | 3.4 | 20.6 | 3.9 |
| 0 2 0 | 3.9450 | 22.52 | 2 | 141.6 | 7.3 | 23.6 | 4.7 |
| 1 1 −2 | 3.8373 | 23.16 | 2 | 118.0 | 4.8 | 13.5 | 1.5 |
| 1 0 2 | 3.7945 | 23.43 | 2 | 140.0 | 6.6 | 44.7 | 15.7 |
| −2 1 1 | 3.7675 | 23.60 | 2 | 95.6 | 3.0 | 11.3 | 1.0 |
| 1 −2 2 | 3.7292 | 23.84 | 2 | 156.6 | 8.0 | 25.0 | 4.8 |
| 1 1 1 | 3.7124 | 23.95 | 2 | 147.7 | 7.0 | 17.1 | 2.2 |
| 0 1 2 | 3.6727 | 24.21 | 2 | 155.5 | 7.6 | 20.5 | 3.1 |
| 2 0 0 | 3.6596 | 24.30 | 2 | 215.4 | 14.5 | 26.7 | 5.2 |
| −1 2 1 | 3.6572 | 24.32 | 2 | 122.5 | 4.7 | 20.8 | 3.1 |
| 2 0 −1 | 3.6093 | 24.65 | 2 | 95.4 | 2.8 | 26.5 | 5.0 |
| 2 −2 0 | 3.5713 | 24.91 | 2 | 121.5 | 4.4 | 12.9 | 1.2 |
| 2 −2 1 | 3.4988 | 25.44 | 2 | 134.7 | 5.1 | 23.6 | 3.7 |
| 2 0 1 | 3.2664 | 27.28 | 2 | 639.7 | 100.0 | 74.5 | 32.5 |
| 0 0 3 | 3.2413 | 27.50 | 2 | 636.7 | 97.4 | 78.7 | 35.8 |
| −2 2 1 | 3.2230 | 27.66 | 2 | 109.7 | 2.9 | 16.9 | 1.6 |
| 2 0 −2 | 3.1622 | 28.20 | 2 | 528.5 | 63.6 | 29.9 | 4.9 |
| 1 0 −3 | 3.1446 | 28.36 | 2 | 131.7 | 3.9 | 17.1 | 1.6 |
| 1 2 −1 | 3.1047 | 28.73 | 2 | 155.2 | 5.3 | 25.3 | 3.4 |
| 1 −3 1 | 3.0288 | 29.47 | 2 | 310.3 | 20.0 | 8.7 | 0.4 |
| 0 2 −3 | 2.9864 | 29.90 | 2 | 165.4 | 5.5 | 29.4 | 4.3 |
| 1 2 −2 | 2.9429 | 30.35 | 2 | 135.0 | 3.5 | 20.9 | 2.1 |
| 1 −3 0 | 2.9130 | 30.67 | 2 | 155.5 | 4.6 | 21.6 | 2.2 |
| 1 −3 2 | 2.8710 | 31.13 | 2 | 156.3 | 4.5 | 21.6 | 2.1 |
| 2 −3 1 | 2.8414 | 31.46 | 2 | 188.5 | 6.4 | 14.6 | 1.0 |
| 1 0 3 | 2.8108 | 31.81 | 2 | 37.4 | 0.2 | 25.6 | 2.9 |
| 2 −3 0 | 2.7900 | 32.05 | 2 | 396.1 | 27.1 | 50.6 | 11.1 |
| 0 3 −1 | 2.7577 | 32.44 | 2 | 151.0 | 3.8 | 9.1 | 0.4 |
| 0 3 −2 | 2.6768 | 33.45 | 2 | 407.9 | 26.3 | 69.9 | 19.5 |
| 2 −3 2 | 2.6686 | 33.55 | 2 | 136.1 | 2.9 | 12.9 | 0.7 |
| 2 0 −3 | 2.6315 | 34.04 | 2 | 270.9 | 11.1 | 13.0 | 0.7 |
| 0 3 0 | 2.6300 | 34.06 | 2 | 172.8 | 4.5 | 12.6 | 0.6 |
| −1 3 1 | 2.6008 | 34.46 | 2 | 229.2 | 7.8 | 7.8 | 0.2 |
| 2 −2 3 | 2.5673 | 34.92 | 2 | 148.5 | 3.2 | 22.3 | 1.8 |
| −2 3 1 | 2.5465 | 35.22 | 2 | 264.5 | 9.9 | 60.1 | 13.1 |
| 1 −3 3 | 2.5417 | 35.28 | 2 | 192.2 | 5.2 | 22.7 | 1.9 |
| 3 0 −1 | 2.4555 | 36.57 | 2 | 61.8 | 0.5 | 41.9 | 6.0 |
| 3 0 0 | 2.4397 | 36.81 | 2 | 64.3 | 0.5 | 73.5 | 18.1 |
| 0 3 −3 | 2.4340 | 36.90 | 2 | 295.7 | 11.1 | 76.9 | 19.7 |
| 0 0 4 | 2.4310 | 36.95 | 2 | 159.3 | 3.2 | 30.9 | 3.2 |
| 1 0 −4 | 2.4188 | 37.14 | 2 | 83.6 | 0.9 | 83.8 | 23.1 |
| 3 −3 1 | 2.3833 | 37.71 | 2 | 63.1 | 0.5 | 45.6 | 6.7 |
| 3 −3 0 | 2.3809 | 37.75 | 2 | 364.6 | 16.1 | 109.7 | 38.5 |
| 3 −2 2 | 2.3723 | 37.90 | 2 | 163.1 | 3.2 | 22.3 | 1.6 |
| 2 −3 3 | 2.3694 | 37.94 | 2 | 252.8 | 7.7 | 91.2 | 26.4 |
| 0 3 1 | 2.3649 | 38.02 | 2 | 238.0 | 6.8 | 95.7 | 29.0 |
| 3 0 −2 | 2.3258 | 38.68 | 2 | 141.0 | 2.3 | 32.8 | 3.3 |
| 3 0 1 | 2.2864 | 39.38 | 2 | 74.9 | 0.6 | 108.8 | 35.1 |
| 1 3 −1 | 2.2863 | 39.38 | 2 | 83.3 | 0.8 | 50.3 | 7.5 |
| 1 3 −2 | 2.2638 | 39.79 | 2 | 353.0 | 13.4 | 111.3 | 36.1 |
| 3 −3 2 | 2.2539 | 39.97 | 2 | 268.3 | 7.7 | 30.1 | 2.6 |
| −3 3 1 | 2.2478 | 40.08 | 2 | 363.6 | 14.0 | 126.0 | 45.6 |
| −1 3 2 | 2.2418 | 40.19 | 2 | 261.7 | 7.2 | 27.0 | 2.1 |
| −2 3 2 | 2.2299 | 40.42 | 2 | 180.2 | 3.4 | 74.5 | 15.7 |
| 1 0 4 | 2.2095 | 40.81 | 2 | 235.2 | 5.6 | 107.0 | 31.8 |
| 1 3 0 | 2.1894 | 41.20 | 2 | 283.9 | 8.0 | 14.7 | 0.6 |
| 1 −3 4 | 2.1853 | 41.28 | 2 | 244.0 | 5.9 | 5.7 | 0.1 |
| 2 0 −4 | 2.1824 | 41.34 | 2 | 46.8 | 0.2 | 77.5 | 16.3 |
| 0 3 −4 | 2.1361 | 42.28 | 2 | 141.9 | 1.9 | 58.3 | 8.9 |
| 1 3 −3 | 2.1314 | 42.37 | 2 | 324.8 | 9.9 | 125.0 | 40.7 |
| 3 0 −3 | 2.1081 | 42.86 | 2 | 40.9 | 0.2 | 69.4 | 12.3 |
| 0 3 2 | 2.0664 | 43.77 | 2 | 242.8 | 5.1 | 51.1 | 6.4 |
| 3 0 2 | 2.0596 | 43.93 | 2 | 37.1 | 0.1 | 42.8 | 4.5 |
| 2 −3 4 | 2.0542 | 44.05 | 2 | 236.2 | 4.8 | 53.1 | 6.9 |
| 3 −3 3 | 2.0464 | 44.22 | 2 | 196.1 | 3.3 | 38.8 | 3.6 |
| −3 3 2 | 2.0388 | 44.40 | 2 | 110.3 | 1.0 | 63.5 | 9.7 |
| 1 3 1 | 2.0117 | 45.03 | 2 | 221.9 | 4.0 | 50.2 | 5.9 |
| 4 −3 0 | 1.9548 | 46.41 | 2 | 190.2 | 2.8 | 40.2 | 3.6 |
| 0 0 5 | 1.9448 | 46.67 | 2 | 80.9 | 0.5 | 73.8 | 12.0 |
| 4 −3 1 | 1.9405 | 46.78 | 2 | 363.2 | 9.9 | 85.5 | 16.0 |
| 1 3 −4 | 1.9380 | 46.84 | 2 | 87.4 | 0.6 | 56.9 | 7.1 |
| −2 3 3 | 1.9275 | 47.11 | 2 | 363.7 | 9.8 | 96.7 | 20.2 |
| 2 0 4 | 1.8973 | 47.91 | 2 | 601.5 | 25.7 | 180.4 | 68.5 |
| −4 3 1 | 1.8934 | 48.01 | 2 | 46.5 | 0.2 | 52.0 | 5.7 |
| 2 3 −2 | 1.8632 | 48.84 | 2 | 243.5 | 4.0 | 62.7 | 8.0 |
| 2 3 −1 | 1.8619 | 48.88 | 2 | 347.4 | 8.2 | 93.7 | 17.9 |
| 0 3 −5 | 1.8547 | 49.08 | 2 | 376.2 | 9.5 | 114.0 | 26.2 |
| 4 0 −1 | 1.8497 | 49.22 | 2 | 356.2 | 8.5 | 29.7 | 1.8 |
| 2 0 −5 | 1.8360 | 49.61 | 2 | 364.7 | 8.7 | 33.4 | 2.2 |
| 4 0 0 | 1.8298 | 49.79 | 2 | 108.5 | 0.8 | 41.4 | 3.4 |
| 3 0 3 | 1.8217 | 50.03 | 2 | 187.6 | 2.3 | 71.0 | 9.9 |
| 1 0 5 | 1.8129 | 50.29 | 2 | 146.6 | 1.4 | 57.4 | 6.4 |
| −3 3 3 | 1.8125 | 50.30 | 2 | 289.5 | 5.3 | 43.8 | 3.7 |
| 4 0 −2 | 1.8047 | 50.53 | 2 | 285.7 | 5.1 | 27.2 | 1.4 |
| 2 3 −3 | 1.7996 | 50.69 | 2 | 34.2 | 0.1 | 49.7 | 4.7 |
| 0 3 3 | 1.7940 | 50.86 | 2 | 126.4 | 1.0 | 47.4 | 4.3 |
| 2 −3 5 | 1.7761 | 51.40 | 2 | 101.4 | 0.6 | 39.5 | 2.9 |
| −4 3 2 | 1.7751 | 51.44 | 2 | 337.7 | 6.9 | 89.7 | 15.0 |
| 4 0 1 | 1.7509 | 52.20 | 2 | 231.1 | 3.1 | 40.4 | 3.0 |
| 1 3 −5 | 1.7315 | 52.83 | 2 | 259.6 | 3.8 | 39.7 | 2.8 |
| 3 −5 0 | 1.7083 | 53.60 | 2 | 182.0 | 1.8 | 49.9 | 4.3 |
| 4 0 −3 | 1.7076 | 53.63 | 2 | 157.3 | 1.4 | 77.3 | 10.4 |
| 2 3 −4 | 1.6887 | 54.28 | 2 | 309.4 | 5.1 | 73.7 | 9.3 |
| −2 3 4 | 1.6704 | 54.92 | 2 | 298.5 | 4.6 | 77.5 | 10.1 |
| −1 3 4 | 1.6558 | 55.45 | 2 | 265.0 | 3.6 | 48.1 | 3.8 |
| 2 −5 4 | 1.6431 | 55.91 | 2 | 174.8 | 1.5 | 41.3 | 2.8 |
| 4 0 2 | 1.6332 | 56.28 | 2 | 401.0 | 7.9 | 59.5 | 5.7 |
| −4 3 3 | 1.6288 | 56.45 | 2 | 255.0 | 3.2 | 61.6 | 6.1 |
| 0 0 6 | 1.6207 | 56.76 | 2 | 380.7 | 7.0 | 38.1 | 2.3 |
| 1 −3 6 | 1.6178 | 56.87 | 2 | 251.1 | 3.0 | 58.6 | 5.5 |
| 0 3 −6 | 1.6151 | 56.97 | 2 | 300.1 | 4.3 | 80.4 | 10.2 |
| 5 −3 0 | 1.6131 | 57.05 | 2 | 253.4 | 3.1 | 97.9 | 15.2 |
| 3 −3 5 | 1.6093 | 57.20 | 2 | 282.6 | 3.8 | 46.7 | 3.4 |
| 1 3 3 | 1.6064 | 57.31 | 2 | 306.6 | 4.4 | 55.5 | 4.8 |
| −3 3 4 | 1.6026 | 57.46 | 2 | 193.0 | 1.7 | 89.8 | 12.6 |
| −5 3 1 | 1.5864 | 58.10 | 2 | 195.6 | 1.8 | 71.4 | 7.8 |
| 4 0 −4 | 1.5811 | 58.31 | 2 | 270.7 | 3.3 | 54.4 | 4.5 |
| 4 −3 4 | 1.5730 | 58.64 | 2 | 327.8 | 4.8 | 79.2 | 9.5 |
| 2 0 −6 | 1.5723 | 58.67 | 2 | 320.3 | 4.6 | 56.8 | 4.9 |
| 0 3 4 | 1.5648 | 58.98 | 2 | 287.7 | 3.7 | 55.5 | 4.6 |
| 2 3 −5 | 1.5547 | 59.40 | 2 | 279.2 | 3.4 | 55.4 | 4.6 |
| 2 3 2 | 1.5493 | 59.63 | 2 | 311.3 | 4.2 | 80.6 | 9.6 |
| 2 −3 6 | 1.5464 | 59.75 | 2 | 309.7 | 4.1 | 70.1 | 7.2 |
| 3 3 −2 | 1.5462 | 59.76 | 2 | 227.7 | 2.2 | 94.7 | 13.2 |
| 1 3 −6 | 1.5394 | 60.05 | 2 | 127.3 | 0.7 | 71.8 | 7.5 |
| −5 3 2 | 1.5223 | 60.80 | 2 | 246.8 | 2.5 | 56.3 | 4.5 |
| 3 3 −3 | 1.5166 | 61.05 | 2 | 156.3 | 1.0 | 57.3 | 4.7 |
| 2 −6 2 | 1.5144 | 61.15 | 2 | 531.6 | 11.5 | 209.9 | 62.7 |
| 3 −6 1 | 1.4908 | 62.22 | 2 | 210.9 | 1.7 | 113.5 | 17.9 |
| −2 3 5 | 1.4606 | 63.66 | 2 | 46.7 | 0.1 | 78.1 | 8.2 |
| 5 −3 3 | 1.4554 | 63.91 | 2 | 308.7 | 3.5 | 99.3 | 13.1 |
| 1 −6 3 | 1.4553 | 63.92 | 2 | 170.2 | 1.1 | 61.1 | 5.0 |
| 3 0 −6 | 1.4549 | 63.93 | 2 | 54.4 | 0.1 | 46.5 | 2.9 |
| 4 0 −5 | 1.4460 | 64.38 | 2 | 325.2 | 3.9 | 78.8 | 8.2 |
| −1 3 5 | 1.4444 | 64.46 | 2 | 223.2 | 1.8 | 83.0 | 9.1 |
| 3 3 1 | 1.4204 | 65.68 | 2 | 304.5 | 3.2 | 100.6 | 13.0 |
| 0 3 −7 | 1.4182 | 65.80 | 2 | 100.0 | 0.3 | 97.1 | 12.1 |
| 5 0 −3 | 1.4167 | 65.88 | 2 | 157.7 | 0.9 | 89.7 | 10.3 |
| 1 −3 7 | 1.4140 | 66.02 | 2 | 179.3 | 1.1 | 71.3 | 6.5 |
| 3 −6 4 | 1.4074 | 66.36 | 2 | 178.3 | 1.1 | 64.7 | 5.3 |
| 1 −6 0 | 1.4056 | 66.46 | 2 | 161.6 | 0.9 | 59.9 | 4.5 |
| 4 −6 0 | 1.3950 | 67.03 | 2 | 326.5 | 3.6 | 22.8 | 0.7 |
| 4 −6 3 | 1.3894 | 67.34 | 2 | 389.1 | 5.0 | 65.5 | 5.3 |
| −2 6 1 | 1.3857 | 67.55 | 2 | 400.5 | 5.3 | 74.1 | 6.8 |
| 0 3 5 | 1.3772 | 68.02 | 2 | 273.1 | 2.4 | 94.2 | 10.8 |
| 2 −3 7 | 1.3602 | 68.98 | 2 | 241.7 | 1.8 | 86.2 | 8.9 |
| 0 6 −1 | 1.3589 | 69.06 | 2 | 374.4 | 4.4 | 35.6 | 1.5 |
| 2 −6 5 | 1.3588 | 69.07 | 2 | 359.5 | 4.1 | 36.2 | 1.6 |
| 5 −3 4 | 1.3562 | 69.22 | 2 | 209.0 | 1.4 | 131.2 | 20.6 |
| 6 −3 0 | 1.3555 | 69.26 | 2 | 82.7 | 0.2 | 95.4 | 10.8 |
| 5 0 −4 | 1.3471 | 69.76 | 2 | 147.3 | 0.7 | 50.7 | 3.0 |
| −6 3 1 | 1.3447 | 69.90 | 2 | 240.5 | 1.8 | 59.7 | 4.2 |

### Limits

As a test, six supercells were drawn from the harmonic phonons' own distribution of displacements, with zero-point motion. This is the rms force that the harmonic constants miss in them, as a share of the whole, at the first of 100, 300 and 600 K where it passes 40%. The test's supercell is smaller than the phonons', and has harmonic constants of its own. A large share need not shift an element's mean frequency much.

| T (K) | All atoms of S3 | Li | O | Rb | Ag | Sb | Tl |
| --- | --- | --- | --- | --- | --- | --- | --- |
| 300 | 22% | 31% | 21% | 29% | 45% | 21% | 34% |

Texture, absorption, anomalous scattering and diffuse scattering are left out. With the force constants interpolated between the supercell's own wave vectors, S3 has imaginary modes down to 0.55i THz, which are left out of any sum that meets them. At q = (1/5, 0, 0) in the conventional cell's reciprocal axes, interpolation gives 0.55i THz, and a supercell that holds that wave vector gives 0.54 THz. So that mode is an artefact of the interpolation. False softness tends to overstate the atoms' thermal motion, and makes other values that hang on the lowest modes less sure. For Ag in S3 45% of the rms force isn't harmonic at 300 K, so that element's motion is rough from there. No separate long-range electric term is added to the phonons, so the splitting of longitudinal from transverse optical modes is missing at Γ and rough near it.

## Local structure and the atoms' vibrations of polymorph S3

The phonons here are calculated in the learned interatomic potential that was used for the structure search.

Total scattering and X-ray absorption fine structure see distances between atoms, blurred by vibration. Neighbours tend to move together, so the blur is less than their separate motions would give. For two atoms joined by the unit vector d, the mean square relative displacement is σ² = d·U₁·d + d·U₂·d − 2⟨(d·u₁)(d·u₂)⟩, where U is an atom's own mean square displacement and the last term is summed over all the phonons with their phases.

### Polymorph S3

The phonons are the learned potential's, from a supercell of 3060 atoms and a mesh of 8×8×6 wave vectors. Distances are those of its static structure, with no thermal expansion.

#### Near contacts

Each row is a set of contacts that symmetry makes equal, in the first shell of its two elements. Two elements are listed if their shortest distance is within 1.25 times the larger of their nearest-neighbour distances. A shell ends at the widest gap in their distances that begins within 1.35 times the shortest. σ² is in Å². The last column is the share of the two atoms' separate motion at 300 K that their moving together removes.

| Pair | Length (Å) | In the primitive cell | σ² at 20 K | σ² at 100 K | σ² at 200 K | σ² at 300 K | σ² at 450 K | σ² at 600 K | Correlation |
| --- | --- | --- | --- | --- | --- | --- | --- | --- | --- |
| Li–O | 1.845 | 1 | 0.0062 | 0.0062 | 0.0065 | 0.0073 | 0.0090 | 0.0110 | 66% |
| Li–O | 1.849 | 1 | 0.0062 | 0.0062 | 0.0066 | 0.0073 | 0.0090 | 0.0111 | 62% |
| Li–O | 1.859 | 1 | 0.0064 | 0.0065 | 0.0069 | 0.0078 | 0.0096 | 0.0119 | 61% |
| Li–O | 1.897 | 1 | 0.0072 | 0.0072 | 0.0078 | 0.0090 | 0.0115 | 0.0143 | 59% |
| Li–O | 1.909 | 1 | 0.0062 | 0.0063 | 0.0068 | 0.0077 | 0.0096 | 0.0118 | 48% |
| Li–O | 1.910 | 1 | 0.0063 | 0.0064 | 0.0068 | 0.0077 | 0.0096 | 0.0118 | 50% |
| Li–O | 1.952 | 1 | 0.0070 | 0.0071 | 0.0078 | 0.0090 | 0.0115 | 0.0144 | 46% |
| Li–O | 1.971 | 1 | 0.0072 | 0.0073 | 0.0081 | 0.0095 | 0.0122 | 0.0153 | 43% |
| Rb–Li | 3.014 | 1 | 0.0072 | 0.0095 | 0.0139 | 0.0188 | 0.0267 | 0.0349 | 31% |
| Li–Tl | 2.762 | 1 | 0.0064 | 0.0077 | 0.0102 | 0.0134 | 0.0186 | 0.0240 | 36% |
| Li–Tl | 2.800 | 1 | 0.0063 | 0.0078 | 0.0108 | 0.0143 | 0.0199 | 0.0258 | 46% |
| Rb–O | 2.706 | 1 | 0.0038 | 0.0049 | 0.0073 | 0.0100 | 0.0143 | 0.0187 | 44% |
| Rb–O | 2.709 | 1 | 0.0040 | 0.0051 | 0.0074 | 0.0101 | 0.0144 | 0.0188 | 48% |
| Rb–O | 2.720 | 1 | 0.0038 | 0.0049 | 0.0072 | 0.0098 | 0.0140 | 0.0183 | 44% |
| Rb–O | 2.736 | 1 | 0.0040 | 0.0050 | 0.0074 | 0.0101 | 0.0145 | 0.0189 | 43% |
| Rb–O | 2.740 | 1 | 0.0038 | 0.0047 | 0.0069 | 0.0093 | 0.0132 | 0.0172 | 43% |
| Rb–O | 2.751 | 1 | 0.0041 | 0.0054 | 0.0082 | 0.0113 | 0.0163 | 0.0213 | 41% |
| Rb–O | 2.808 | 1 | 0.0043 | 0.0061 | 0.0096 | 0.0135 | 0.0195 | 0.0256 | 36% |
| Rb–O | 2.812 | 1 | 0.0040 | 0.0052 | 0.0078 | 0.0107 | 0.0154 | 0.0201 | 35% |
| Rb–O | 2.864 | 1 | 0.0050 | 0.0072 | 0.0115 | 0.0161 | 0.0234 | 0.0309 | 34% |
| Rb–O | 2.868 | 1 | 0.0044 | 0.0063 | 0.0099 | 0.0139 | 0.0202 | 0.0265 | 29% |
| Rb–O | 2.938 | 1 | 0.0045 | 0.0067 | 0.0107 | 0.0150 | 0.0218 | 0.0287 | 26% |
| Rb–O | 2.972 | 1 | 0.0051 | 0.0075 | 0.0120 | 0.0170 | 0.0248 | 0.0327 | 25% |
| Rb–O | 2.984 | 1 | 0.0047 | 0.0075 | 0.0123 | 0.0174 | 0.0254 | 0.0336 | 19% |
| Rb–O | 3.007 | 1 | 0.0045 | 0.0065 | 0.0103 | 0.0145 | 0.0210 | 0.0276 | 22% |
| Rb–O | 3.029 | 1 | 0.0065 | 0.0085 | 0.0134 | 0.0189 | 0.0275 | 0.0364 | 25% |
| Rb–O | 3.055 | 1 | 0.0056 | 0.0092 | 0.0155 | 0.0222 | 0.0325 | 0.0430 | 21% |
| Rb–O | 3.078 | 1 | 0.0049 | 0.0076 | 0.0124 | 0.0177 | 0.0257 | 0.0340 | 15% |
| Rb–O | 3.209 | 1 | 0.0051 | 0.0073 | 0.0118 | 0.0167 | 0.0242 | 0.0319 | 13% |
| Rb–O | 3.252 | 1 | 0.0056 | 0.0105 | 0.0184 | 0.0267 | 0.0393 | 0.0520 | 9% |
| Rb–O | 3.264 | 1 | 0.0051 | 0.0088 | 0.0150 | 0.0215 | 0.0315 | 0.0416 | 8% |
| Rb–O | 3.307 | 1 | 0.0058 | 0.0110 | 0.0193 | 0.0279 | 0.0411 | 0.0544 | 6% |
| Rb–O | 3.343 | 1 | 0.0060 | 0.0118 | 0.0209 | 0.0304 | 0.0448 | 0.0594 | 3% |
| Rb–O | 3.408 | 1 | 0.0055 | 0.0086 | 0.0143 | 0.0204 | 0.0298 | 0.0394 | 12% |
| Rb–O | 3.445 | 1 | 0.0072 | 0.0106 | 0.0175 | 0.0252 | 0.0370 | 0.0489 | 8% |
| Rb–O | 3.459 | 1 | 0.0079 | 0.0126 | 0.0215 | 0.0312 | 0.0459 | 0.0609 | 4% |
| Rb–O | 3.472 | 1 | 0.0051 | 0.0084 | 0.0140 | 0.0201 | 0.0293 | 0.0388 | 10% |
| Rb–O | 3.595 | 1 | 0.0094 | 0.0179 | 0.0320 | 0.0469 | 0.0695 | 0.0923 | −8% |
| Rb–O | 3.637 | 1 | 0.0050 | 0.0075 | 0.0122 | 0.0173 | 0.0252 | 0.0333 | 19% |
| Ag–O | 2.393 | 1 | 0.0041 | 0.0054 | 0.0080 | 0.0109 | 0.0157 | 0.0205 | 45% |
| Ag–O | 2.482 | 1 | 0.0049 | 0.0068 | 0.0106 | 0.0149 | 0.0216 | 0.0284 | 34% |
| Ag–O | 2.505 | 1 | 0.0052 | 0.0077 | 0.0123 | 0.0174 | 0.0253 | 0.0334 | 34% |
| Ag–O | 2.525 | 1 | 0.0056 | 0.0081 | 0.0131 | 0.0185 | 0.0270 | 0.0357 | 40% |
| Ag–O | 2.539 | 1 | 0.0055 | 0.0084 | 0.0136 | 0.0193 | 0.0281 | 0.0372 | 36% |
| Ag–O | 2.617 | 1 | 0.0065 | 0.0120 | 0.0209 | 0.0302 | 0.0446 | 0.0591 | 29% |
| Ag–O | 2.622 | 1 | 0.0062 | 0.0104 | 0.0176 | 0.0253 | 0.0371 | 0.0491 | 20% |
| Ag–O | 2.630 | 1 | 0.0063 | 0.0113 | 0.0194 | 0.0281 | 0.0413 | 0.0547 | 31% |
| Ag–O | 2.633 | 1 | 0.0054 | 0.0088 | 0.0148 | 0.0211 | 0.0309 | 0.0409 | 16% |
| Ag–O | 2.659 | 1 | 0.0059 | 0.0093 | 0.0154 | 0.0220 | 0.0322 | 0.0425 | 16% |
| Ag–O | 2.767 | 1 | 0.0068 | 0.0131 | 0.0231 | 0.0336 | 0.0497 | 0.0658 | 1% |
| Ag–O | 2.851 | 1 | 0.0068 | 0.0123 | 0.0213 | 0.0309 | 0.0456 | 0.0604 | 2% |
| Sb–O | 1.926 | 1 | 0.0018 | 0.0018 | 0.0019 | 0.0021 | 0.0025 | 0.0031 | 77% |
| Sb–O | 1.928 | 1 | 0.0018 | 0.0018 | 0.0019 | 0.0022 | 0.0026 | 0.0032 | 77% |
| Sb–O | 1.939 | 1 | 0.0019 | 0.0019 | 0.0020 | 0.0023 | 0.0028 | 0.0034 | 77% |
| Sb–O | 1.950 | 1 | 0.0019 | 0.0020 | 0.0021 | 0.0024 | 0.0029 | 0.0035 | 75% |
| Sb–O | 1.956 | 1 | 0.0019 | 0.0019 | 0.0021 | 0.0024 | 0.0030 | 0.0036 | 78% |
| Sb–O | 1.956 | 1 | 0.0020 | 0.0020 | 0.0021 | 0.0023 | 0.0028 | 0.0034 | 78% |
| Sb–O | 1.961 | 1 | 0.0019 | 0.0020 | 0.0022 | 0.0025 | 0.0031 | 0.0038 | 79% |
| Sb–O | 1.968 | 1 | 0.0020 | 0.0020 | 0.0022 | 0.0025 | 0.0031 | 0.0038 | 74% |
| Sb–O | 1.969 | 1 | 0.0020 | 0.0021 | 0.0022 | 0.0026 | 0.0032 | 0.0039 | 74% |
| Sb–O | 1.972 | 1 | 0.0019 | 0.0020 | 0.0022 | 0.0025 | 0.0031 | 0.0038 | 72% |
| Sb–O | 1.972 | 1 | 0.0021 | 0.0021 | 0.0022 | 0.0025 | 0.0030 | 0.0037 | 77% |
| Sb–O | 1.974 | 1 | 0.0019 | 0.0020 | 0.0022 | 0.0025 | 0.0031 | 0.0038 | 72% |
| Sb–O | 1.974 | 1 | 0.0021 | 0.0021 | 0.0022 | 0.0025 | 0.0031 | 0.0037 | 79% |
| Sb–O | 1.976 | 1 | 0.0019 | 0.0020 | 0.0022 | 0.0025 | 0.0031 | 0.0038 | 71% |
| Sb–O | 1.978 | 1 | 0.0021 | 0.0021 | 0.0023 | 0.0026 | 0.0032 | 0.0039 | 77% |
| Sb–O | 1.979 | 1 | 0.0020 | 0.0021 | 0.0023 | 0.0026 | 0.0033 | 0.0040 | 76% |
| Sb–O | 1.979 | 1 | 0.0021 | 0.0021 | 0.0023 | 0.0025 | 0.0031 | 0.0039 | 77% |
| Sb–O | 1.980 | 1 | 0.0021 | 0.0021 | 0.0023 | 0.0025 | 0.0031 | 0.0039 | 77% |
| Sb–O | 1.981 | 1 | 0.0021 | 0.0021 | 0.0023 | 0.0026 | 0.0032 | 0.0039 | 75% |
| Sb–O | 1.981 | 1 | 0.0020 | 0.0021 | 0.0023 | 0.0026 | 0.0033 | 0.0041 | 75% |
| Sb–O | 1.982 | 1 | 0.0020 | 0.0020 | 0.0022 | 0.0026 | 0.0033 | 0.0040 | 72% |
| Sb–O | 1.985 | 1 | 0.0022 | 0.0022 | 0.0023 | 0.0026 | 0.0032 | 0.0040 | 76% |
| Sb–O | 1.986 | 1 | 0.0022 | 0.0022 | 0.0023 | 0.0026 | 0.0032 | 0.0040 | 75% |
| Sb–O | 1.988 | 1 | 0.0022 | 0.0022 | 0.0023 | 0.0026 | 0.0032 | 0.0040 | 76% |
| Sb–O | 1.988 | 1 | 0.0022 | 0.0022 | 0.0023 | 0.0026 | 0.0033 | 0.0040 | 79% |
| Sb–O | 1.989 | 1 | 0.0022 | 0.0022 | 0.0023 | 0.0027 | 0.0033 | 0.0041 | 77% |
| Sb–O | 1.990 | 1 | 0.0022 | 0.0022 | 0.0023 | 0.0026 | 0.0032 | 0.0040 | 75% |
| Sb–O | 1.990 | 1 | 0.0022 | 0.0022 | 0.0023 | 0.0026 | 0.0033 | 0.0040 | 77% |
| Sb–O | 1.992 | 1 | 0.0022 | 0.0022 | 0.0024 | 0.0027 | 0.0034 | 0.0042 | 76% |
| Sb–O | 1.992 | 1 | 0.0022 | 0.0022 | 0.0024 | 0.0027 | 0.0033 | 0.0041 | 76% |
| Sb–O | 1.994 | 1 | 0.0021 | 0.0022 | 0.0024 | 0.0028 | 0.0035 | 0.0044 | 76% |
| Sb–O | 1.996 | 1 | 0.0022 | 0.0022 | 0.0024 | 0.0027 | 0.0034 | 0.0042 | 77% |
| Sb–O | 1.997 | 1 | 0.0022 | 0.0022 | 0.0024 | 0.0027 | 0.0034 | 0.0041 | 76% |
| Sb–O | 1.998 | 1 | 0.0023 | 0.0023 | 0.0024 | 0.0028 | 0.0035 | 0.0043 | 76% |
| Sb–O | 1.999 | 1 | 0.0022 | 0.0022 | 0.0024 | 0.0027 | 0.0033 | 0.0041 | 73% |
| Sb–O | 1.999 | 1 | 0.0021 | 0.0021 | 0.0024 | 0.0027 | 0.0034 | 0.0043 | 69% |
| Sb–O | 2.001 | 1 | 0.0021 | 0.0022 | 0.0025 | 0.0029 | 0.0037 | 0.0046 | 74% |
| Sb–O | 2.004 | 1 | 0.0022 | 0.0022 | 0.0024 | 0.0028 | 0.0036 | 0.0044 | 73% |
| Sb–O | 2.004 | 1 | 0.0023 | 0.0023 | 0.0025 | 0.0028 | 0.0035 | 0.0044 | 77% |
| Sb–O | 2.006 | 1 | 0.0023 | 0.0023 | 0.0025 | 0.0029 | 0.0036 | 0.0045 | 75% |
| Sb–O | 2.007 | 1 | 0.0023 | 0.0023 | 0.0025 | 0.0029 | 0.0036 | 0.0045 | 75% |
| Sb–O | 2.009 | 1 | 0.0023 | 0.0023 | 0.0025 | 0.0029 | 0.0036 | 0.0045 | 75% |
| Sb–O | 2.009 | 1 | 0.0023 | 0.0024 | 0.0026 | 0.0029 | 0.0037 | 0.0046 | 74% |
| Sb–O | 2.011 | 1 | 0.0023 | 0.0023 | 0.0025 | 0.0029 | 0.0036 | 0.0045 | 75% |
| Sb–O | 2.013 | 1 | 0.0023 | 0.0024 | 0.0026 | 0.0029 | 0.0037 | 0.0046 | 74% |
| Sb–O | 2.015 | 1 | 0.0023 | 0.0024 | 0.0026 | 0.0030 | 0.0037 | 0.0046 | 76% |
| Sb–O | 2.016 | 1 | 0.0024 | 0.0024 | 0.0026 | 0.0030 | 0.0038 | 0.0047 | 75% |
| Sb–O | 2.017 | 1 | 0.0024 | 0.0024 | 0.0026 | 0.0030 | 0.0038 | 0.0047 | 77% |
| Sb–O | 2.017 | 1 | 0.0023 | 0.0024 | 0.0026 | 0.0029 | 0.0037 | 0.0046 | 72% |
| Sb–O | 2.017 | 1 | 0.0021 | 0.0022 | 0.0025 | 0.0029 | 0.0037 | 0.0046 | 68% |
| Sb–O | 2.024 | 1 | 0.0024 | 0.0024 | 0.0026 | 0.0030 | 0.0038 | 0.0048 | 73% |
| Sb–O | 2.024 | 1 | 0.0024 | 0.0024 | 0.0027 | 0.0031 | 0.0040 | 0.0049 | 74% |
| Sb–O | 2.026 | 1 | 0.0024 | 0.0024 | 0.0026 | 0.0031 | 0.0039 | 0.0049 | 73% |
| Sb–O | 2.031 | 1 | 0.0024 | 0.0025 | 0.0027 | 0.0032 | 0.0040 | 0.0050 | 73% |
| Tl–O | 2.293 | 1 | 0.0026 | 0.0033 | 0.0044 | 0.0058 | 0.0081 | 0.0105 | 59% |
| Ag–Ag | 2.989 | 1 | 0.0042 | 0.0088 | 0.0166 | 0.0245 | 0.0366 | 0.0487 | 51% |

Where a shell is narrow, a measurement sees its thermal σ² and the static variance of its lengths added together. By kind, and split at any gap of over 0.2 Å, these are:

| Pair | Contacts in the primitive cell | Mean length (Å) | Static variance (Å²) | Thermal σ² at 20 K (Å²) | At 300 K | Range of lengths (Å) | Range of σ² at 300 K |
| --- | --- | --- | --- | --- | --- | --- | --- |
| Li–O | 8 | 1.899 | 0.0019 | 0.0066 | 0.0082 | 1.845 to 1.971 | 0.0073 to 0.0095 |
| Rb–Li | 1 | 3.014 | 0.0000 | 0.0072 | 0.0188 | 3.014 to 3.014 | 0.0188 to 0.0188 |
| Li–Tl | 2 | 2.781 | 0.0004 | 0.0064 | 0.0138 | 2.762 to 2.800 | 0.0134 to 0.0143 |
| Rb–O | 28 | 3.077 | 0.0839 | 0.0052 | 0.0186 | 2.706 to 3.637 | 0.0093 to 0.0469 |
| Ag–O | 12 | 2.602 | 0.0144 | 0.0058 | 0.0227 | 2.393 to 2.851 | 0.0109 to 0.0336 |
| Sb–O | 54 | 1.989 | 0.0006 | 0.0021 | 0.0027 | 1.926 to 2.031 | 0.0021 to 0.0032 |
| Tl–O | 1 | 2.293 | 0.0000 | 0.0026 | 0.0058 | 2.293 to 2.293 | 0.0058 to 0.0058 |
| Ag–Ag | 1 | 2.989 | 0.0000 | 0.0042 | 0.0245 | 2.989 to 2.989 | 0.0245 to 0.0245 |

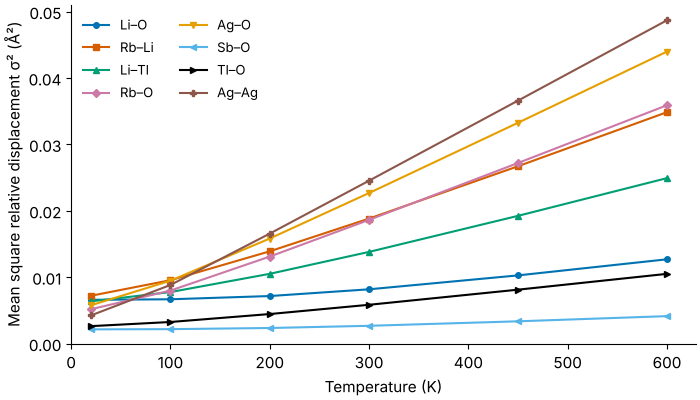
The mean σ² of each kind of near contact in S3. A stiff bond has a small value that rises slowly.

#### Pair distribution

Every pair within 13.5 Å adds a Gaussian of variance σ² at its distance. With ρᵢⱼ(r) the pairs of two elements per Å and per atom, each counted from both of its atoms, ρ the atoms per Å³ and w an element's weight, G(r) = Σ wᵢ·wⱼ·ρᵢⱼ(r)/(⟨w⟩²·r) − 4πr·ρ. Here ρ = 1/14.169. For X-rays w is taken as the atomic number, and for neutrons it is the natural element's scattering length in pymatgen's table. That length is negative for Li, whose pairs with the other elements give negative peaks. At 300 K, in 1/Å²:

| r (Å) | X-rays | neutrons |
| --- | --- | --- |
| 1.20 | −1.06 | −1.06 |
| 1.30 | −1.15 | −1.15 |
| 1.40 | −1.24 | −1.24 |
| 1.50 | −1.33 | −1.33 |
| 1.60 | −1.42 | −1.42 |
| 1.70 | −1.50 | −1.55 |
| 1.80 | −1.55 | −1.74 |
| 1.90 | 0.32 | 0.73 |
| 2.00 | 4.43 | 6.44 |
| 2.10 | −0.94 | −0.65 |
| 2.20 | −1.86 | −1.82 |
| 2.30 | −1.80 | −1.70 |
| 2.40 | −1.80 | −1.63 |
| 2.50 | −1.69 | −1.17 |
| 2.60 | −1.31 | 0.88 |
| 2.70 | −0.92 | 2.69 |
| 2.80 | −0.77 | 3.03 |
| 2.90 | −0.42 | 2.59 |
| 3.00 | 4.14 | 2.18 |
| 3.10 | −0.72 | −0.16 |
| 3.20 | −1.74 | −1.46 |
| 3.30 | −1.58 | −1.92 |
| 3.40 | −1.32 | −1.77 |
| 3.50 | 0.59 | −0.57 |
| 3.60 | 3.29 | 0.64 |
| 3.70 | 4.46 | 0.17 |
| 3.80 | 2.34 | −0.50 |
| 3.90 | 1.92 | 0.37 |
| 4.00 | 0.69 | 0.24 |
| 4.10 | −0.53 | −1.40 |
| 4.20 | −0.73 | −1.63 |
| 4.30 | −0.57 | −1.01 |
| 4.40 | 0.09 | −0.11 |
| 4.50 | 0.45 | 0.34 |
| 4.60 | 0.36 | 0.43 |
| 4.70 | 1.40 | 0.64 |
| 4.80 | 1.59 | 0.40 |
| 4.90 | 0.09 | 0.45 |
| 5.00 | −0.54 | 1.12 |
| 5.10 | −1.65 | 1.07 |
| 5.20 | −1.82 | 0.53 |
| 5.30 | −1.60 | 0.11 |
| 5.40 | −1.40 | 0.06 |
| 5.50 | −1.18 | −0.10 |
| 5.60 | −0.79 | −0.44 |
| 5.70 | −0.66 | −0.97 |
| 5.80 | −0.88 | −1.17 |
| 5.90 | −0.93 | −0.98 |
| 6.00 | 0.77 | −0.41 |
| 6.10 | −0.61 | −0.41 |
| 6.20 | −0.93 | −0.28 |
| 6.30 | −0.56 | 0.31 |
| 6.40 | −0.47 | 0.47 |
| 6.50 | −0.53 | −0.12 |
| 6.60 | −0.08 | −0.32 |
| 6.70 | 0.84 | −0.31 |
| 6.80 | 1.33 | −0.40 |
| 6.90 | 0.65 | −0.69 |
| 7.00 | 0.79 | −0.72 |
| 7.10 | 1.22 | −0.45 |
| 7.20 | 0.84 | −0.11 |
| 7.30 | 0.61 | 0.52 |
| 7.40 | 1.03 | 1.35 |
| 7.50 | 0.82 | 1.67 |
| 7.60 | 0.33 | 1.44 |
| 7.70 | −0.70 | 0.81 |
| 7.80 | −0.85 | 0.55 |
| 7.90 | 0.27 | 0.73 |
| 8.00 | 1.85 | 0.75 |

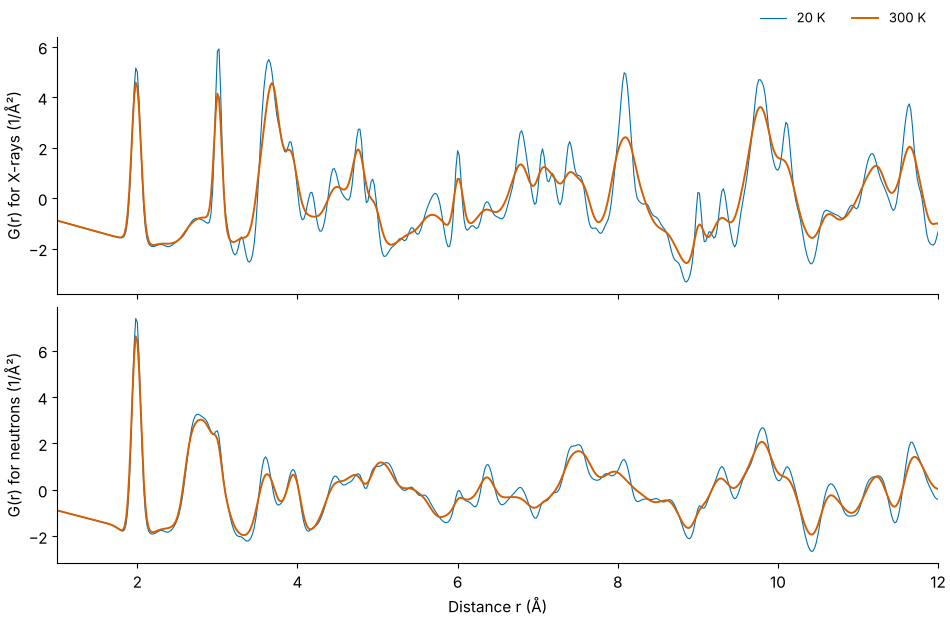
The reduced pair distribution function of S3 at 20 and 300 K, weighted for X-rays and for neutrons. The peaks' widths come from harmonic vibration alone, with no instrument's blur.

#### Kinetic energies and isotopes

An atom's kinetic energy K is half of its share of every mode's energy, and its mean force constant is its mass times its mean square angular frequency. K exceeds the classical 3kT/2 by an amount that, when hot, goes as the force constant over the mass, so among one element's sites the stiffest draws the heavy isotopes most. Modes too soft to count elsewhere are given their classical energy here. For a nominal isotope one unit heavier than the element's mean mass m, whether or not it has one, ln β = (K/kT − 3/2)/(m + 1), to first order in the mass. For the first site below at 300 K that is (58.043/25.852 − 1.5)/(6.94 + 1) = 93.85×10⁻³. Between two phases at equilibrium the difference of their 1000 ln β is the vibrational part of the fractionation, per thousand. In the heaviest elements the nucleus's size matters more.

| Element | Atoms | Nearest neighbour (Å) | K at 20 K (meV) | K at 300 K | K at 600 K | Force constant (N/m) | 1000 ln β at 300 K | At 600 K |
| --- | --- | --- | --- | --- | --- | --- | --- | --- |
| Li | 1 | 1.849 | 48.659 | 58.043 | 88.028 | 119 | 93.85 | 25.51 |
| Li | 1 | 1.845 | 45.428 | 55.757 | 86.697 | 103 | 82.72 | 22.27 |
| O | 1 | 1.992 | 43.660 | 55.085 | 86.372 | 230 | 37.11 | 10.03 |
| O | 1 | 1.971 | 43.726 | 54.823 | 86.188 | 225 | 36.51 | 9.82 |
| O | 1 | 1.950 | 41.803 | 54.820 | 86.413 | 234 | 36.50 | 10.08 |
| O | 1 | 1.985 | 43.313 | 54.949 | 86.302 | 228 | 36.80 | 9.95 |
| O | 1 | 1.952 | 43.840 | 54.914 | 86.241 | 226 | 36.72 | 9.88 |
| O | 1 | 1.928 | 42.545 | 55.870 | 87.143 | 255 | 38.89 | 10.91 |
| O | 1 | 1.981 | 43.459 | 54.892 | 86.259 | 227 | 36.67 | 9.90 |
| O | 1 | 1.989 | 43.400 | 54.938 | 86.292 | 228 | 36.77 | 9.94 |
| O | 1 | 1.859 | 41.893 | 55.318 | 86.757 | 244 | 37.64 | 10.47 |
| O | 1 | 2.004 | 43.152 | 54.868 | 86.270 | 228 | 36.61 | 9.91 |
| O | 1 | 1.909 | 45.294 | 55.753 | 86.710 | 239 | 38.63 | 10.42 |
| O | 1 | 1.926 | 43.195 | 56.076 | 87.222 | 256 | 39.36 | 11.00 |
| O | 1 | 1.986 | 42.344 | 54.299 | 85.929 | 218 | 35.32 | 9.53 |
| O | 1 | 1.910 | 45.069 | 55.760 | 86.730 | 240 | 38.64 | 10.44 |
| O | 1 | 1.969 | 40.353 | 53.942 | 85.901 | 220 | 34.51 | 9.50 |
| O | 1 | 1.988 | 44.158 | 55.320 | 86.500 | 234 | 37.64 | 10.18 |
| O | 1 | 1.956 | 44.477 | 55.937 | 86.906 | 245 | 39.05 | 10.64 |
| O | 1 | 1.845 | 41.342 | 55.077 | 86.613 | 240 | 37.09 | 10.31 |
| O | 1 | 2.009 | 41.564 | 53.628 | 85.532 | 208 | 33.79 | 9.08 |
| O | 1 | 1.980 | 44.963 | 55.767 | 86.745 | 240 | 38.66 | 10.45 |
| O | 1 | 1.968 | 42.049 | 54.854 | 86.413 | 233 | 36.58 | 10.08 |
| O | 1 | 1.978 | 42.226 | 54.203 | 85.872 | 217 | 35.10 | 9.46 |
| O | 1 | 1.979 | 44.253 | 55.489 | 86.605 | 237 | 38.03 | 10.30 |
| O | 1 | 1.939 | 42.250 | 55.315 | 86.746 | 243 | 37.63 | 10.46 |
| O | 1 | 1.972 | 43.774 | 55.256 | 86.483 | 233 | 37.50 | 10.16 |
| O | 1 | 1.974 | 43.874 | 55.264 | 86.482 | 233 | 37.51 | 10.16 |
| O | 1 | 1.849 | 43.527 | 55.608 | 86.795 | 243 | 38.30 | 10.51 |
| Rb | 1 | 2.709 | 8.747 | 39.549 | 77.945 | 53 | 0.34 | 0.09 |
| Rb | 1 | 2.706 | 8.618 | 39.494 | 77.917 | 49 | 0.32 | 0.08 |
| Rb | 1 | 2.736 | 8.510 | 39.459 | 77.899 | 47 | 0.30 | 0.08 |
| Ag | 1 | 2.393 | 7.013 | 39.277 | 77.808 | 43 | 0.18 | 0.04 |
| Ag | 1 | 2.482 | 6.535 | 39.201 | 77.769 | 37 | 0.15 | 0.04 |
| Sb | 1 | 1.950 | 22.209 | 44.363 | 80.510 | 582 | 1.76 | 0.47 |
| Sb | 1 | 1.956 | 22.276 | 44.317 | 80.478 | 576 | 1.75 | 0.46 |
| Sb | 1 | 1.928 | 22.635 | 44.498 | 80.580 | 596 | 1.80 | 0.48 |
| Sb | 1 | 1.926 | 22.731 | 44.581 | 80.629 | 607 | 1.83 | 0.48 |
| Sb | 1 | 1.956 | 22.245 | 44.373 | 80.514 | 583 | 1.76 | 0.47 |
| Sb | 1 | 1.969 | 22.297 | 44.375 | 80.511 | 582 | 1.76 | 0.47 |
| Sb | 1 | 1.968 | 22.476 | 44.469 | 80.564 | 593 | 1.79 | 0.47 |
| Sb | 1 | 1.979 | 22.229 | 44.302 | 80.469 | 574 | 1.74 | 0.46 |
| Sb | 1 | 1.939 | 22.371 | 44.426 | 80.542 | 589 | 1.78 | 0.47 |
| Tl | 1 | 2.293 | 6.739 | 39.298 | 77.820 | 86 | 0.10 | 0.02 |
| Tl | 1 | 2.638 | 5.389 | 39.072 | 77.704 | 48 | 0.06 | 0.01 |

### Limits

As a test, six supercells were drawn from the harmonic phonons' own distribution of displacements, with zero-point motion. This is the rms force that the harmonic constants miss in them, as a share of the whole, at the first of 100, 300 and 600 K where it passes 40%. The test's supercell is smaller than the phonons', and has harmonic constants of its own. A large share need not shift an element's mean frequency much.

| T (K) | All atoms of S3 | Li | O | Rb | Ag | Sb | Tl |
| --- | --- | --- | --- | --- | --- | --- | --- |
| 300 | 22% | 31% | 21% | 29% | 45% | 21% | 34% |

The motion is harmonic, so the peaks are symmetric. These values have no error bar of their own. With the force constants interpolated between the supercell's own wave vectors, S3 has imaginary modes down to 0.55i THz, which are left out of any sum that meets them. At q = (1/5, 0, 0) in the conventional cell's reciprocal axes, interpolation gives 0.55i THz, and a supercell that holds that wave vector gives 0.54 THz. So that mode is an artefact of the interpolation. False softness tends to overstate the atoms' thermal motion, and makes other values that hang on the lowest modes less sure. For Ag in S3 45% of the rms force isn't harmonic at 300 K, so that element's motion is rough from there. No separate long-range electric term is added to the phonons, so the splitting of longitudinal from transverse optical modes is missing at Γ and rough near it.

## Optical properties of Rb3Li2Tl2Ag2Sb9O27 in polymorph S3

It is one ordered structure, in space group P1.

#### Set-up

The cell has 45 atoms, and these vectors in Å, which fix the axes x, y and z and all fractional coordinates: a₁ = (8.1022, 0.0072, 0.0070); a₂ = (-3.7424, 8.2606, -0.0108); a₃ = (-0.2082, -3.0895, 9.6794). The ground state is that of r²SCAN+rVV10 in VASP, at 600 eV on a 3×2×2 mesh, with 398 valence electrons.

```
       N       E                     dE             d eps       ncg     rms          rms(c)
DAV:   1    -0.657916436130E+03   -0.65792E+03   -0.10926E+02  6880   0.146E+02    0.393E+01
DAV:   2    -0.650068588111E+03    0.78478E+01   -0.28085E+01  7168   0.752E+01    0.250E+01
DAV:   3    -0.650196570244E+03   -0.12798E+00   -0.92218E+00  7584   0.250E+01    0.126E+01
DAV:   4    -0.650036817557E+03    0.15975E+00   -0.20812E+00  7320   0.234E+01    0.263E+00
DAV:   5    -0.650035277255E+03    0.15403E-02   -0.41258E-01  7592   0.850E+00    0.979E-01
DAV:   6    -0.650040167128E+03   -0.48899E-02   -0.85904E-02  7680   0.282E+00    0.131E+00
DAV:   7    -0.650042291641E+03   -0.21245E-02   -0.23921E-02  7680   0.137E+00    0.131E+00
DAV:   8    -0.650043195860E+03   -0.90422E-03   -0.88188E-03  7680   0.776E-01    0.989E-01
DAV:   9    -0.650042541038E+03    0.65482E-03   -0.71560E-03  7680   0.120E+00    0.259E-01
DAV:  10    -0.650042692720E+03   -0.15168E-03   -0.38505E-03  7680   0.535E-01    0.370E-01
DAV:  11    -0.650042813394E+03   -0.12067E-03   -0.21259E-03  7680   0.373E-01    0.153E-01
DAV:  12    -0.650042910075E+03   -0.96681E-04   -0.10408E-03  7680   0.218E-01    0.193E-01
DAV:  13    -0.650042983773E+03   -0.73699E-04   -0.66294E-04  7608   0.177E-01    0.419E-01
DAV:  14    -0.650042970336E+03    0.13437E-04   -0.57565E-04  7560   0.223E-01    0.608E-01
DAV:  15    -0.650042996809E+03   -0.26473E-04   -0.40162E-04  7440   0.156E-01    0.478E-01
DAV:  16    -0.650043016745E+03   -0.19936E-04   -0.21522E-04  5864   0.122E-01    0.550E-01
DAV:  17    -0.650043028865E+03   -0.12121E-04   -0.13378E-04  4840   0.876E-02
   1 F= -.65004303E+03 E0= -.65004303E+03  d E =-.217396-109
```

Its density was then held while many empty bands were found on other meshes. ε₂ is the sum of the squared dipoles of all the vertical transitions at each energy, integrated by tetrahedra, and ε₁ follows from it by the Kramers–Kronig relation. This treats electrons and holes as independent, so it has no excitons, no local fields and no transitions that need a phonon. These are the optical run's main settings.

```
ENCUT = 600
NBANDS = 387
ISMEAR = -5
SIGMA = 0.03
METAGGA = R2SCAN
LUSE_VDW = True
BPARAM = 11.95
CPARAM = 0.0093
ICHARG = 11
LOPTICS = True
OMEGAMAX = 120
NEDOS = 12001
CSHIFT = 1e-06
```

#### Convergence

On the 2×2×2 mesh VASP's real part begins with the static tensor:

```
  frequency dependent      REAL DIELECTRIC FUNCTION (independent particle, no local field effects) density-density
     E(ev)        X           Y           Z          XY          YZ          ZX
    0.000000    3.839697    4.047047    3.860815   -0.136013   -0.039055   -0.058840
```

On the 3×3×2 mesh VASP's real part begins with the static tensor:

```
  frequency dependent      REAL DIELECTRIC FUNCTION (independent particle, no local field effects) density-density
     E(ev)        X           Y           Z          XY          YZ          ZX
    0.000000    3.823731    4.031860    3.862765   -0.128311   -0.039743   -0.058511
```

| Mesh | Distinct points | Bands | Complete to (eV) | Least direct gap (eV) | ε₁(0) along x | Along y | Along z | Mean |
| --- | --- | --- | --- | --- | --- | --- | --- | --- |
| 2×2×2 | 8 | 400 | 24.9 | 2.154 | 3.840 | 4.047 | 3.861 | 3.916 |
| 3×3×2 | 10 | 400 | 25.02 | 2.223 | 3.824 | 4.032 | 3.863 | 3.906 |

A run is complete up to its top band's lowest level, measured from the valence top. VASP rounds the number of bands up to suit its processors, so two meshes can have unlike numbers. The finer mesh is the one used from here on. As a check, the static limit was also summed directly from the dipoles at the mesh's points, as ε = 1 + (8π e²/V) Σ w r²/ΔE, where r² is the squared dipole as a mean over x, y and z, with e² = 14.400 eV Å, V = 647.92 Å³ and w each point's weight with its spins. That gives 3.911, against 3.906 from VASP. Up to 22 eV, where both runs are complete, this sum is 3.800 on the coarser mesh and 3.785 on the finer. The table shows how this sum and the oscillator strengths build up with the transitions' energy.

| Up to (eV) | ε₁(0) so far | Electrons' worth of strength |
| --- | --- | --- |
| 3 | 1.098 | 0.31 |
| 4 | 1.332 | 1.71 |
| 5 | 1.560 | 3.90 |
| 6 | 1.787 | 7.12 |
| 7 | 2.039 | 12.14 |
| 8 | 2.292 | 18.85 |
| 9 | 2.544 | 27.42 |
| 10 | 2.776 | 37.26 |
| 12 | 3.102 | 55.51 |
| 14 | 3.307 | 71.60 |
| 16 | 3.458 | 87.62 |
| 18 | 3.602 | 107.19 |
| 20 | 3.713 | 125.84 |
| 22 | 3.785 | 140.70 |
| 24 | 3.826 | 150.79 |
| 26 | 3.855 | 159.21 |
| 28 | 3.869 | 164.00 |
| 30 | 3.876 | 166.79 |
| all | 3.911 | 196.46 |

A complete set of bands would give about the cell's 398 electrons, so 202 are missing, all in transitions above 25.02 eV. One electron's strength at the energy ΔE adds (4π e² ħ²/mV)/ΔE² = 2.13 eV²/ΔE² to the static permittivity. So the permittivity here is too low, by at most 202 × 2.13/25.02² = 0.69, and by less as far as those transitions lie higher.

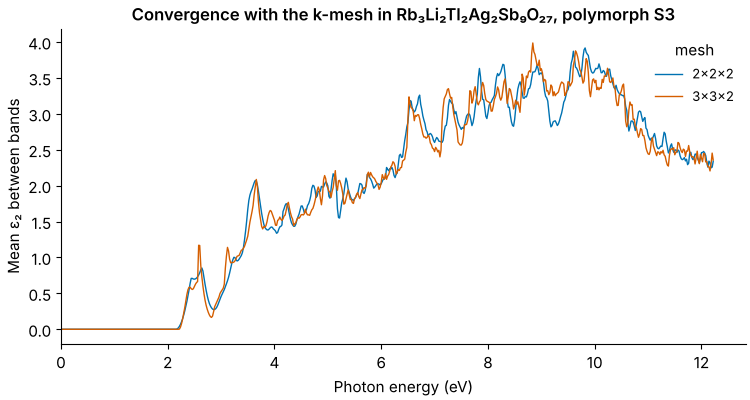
The mean ε₂ of transitions between bands on each k-mesh, as calculated, with no shift and no further smoothing.

#### The gap

The band edges were sought on the finer mesh and in a further run at the held density, at Γ and at the band edges' own points. These are VASP's levels in eV round the gap, where the edges and the least direct gap lie.

```
 k-point     9 :       0.3333    0.3333    0.5000
  band No.  band energies     occupation
    198       2.9782      2.00000
    199       3.2780      2.00000
    200       5.8954      0.00000
    201       6.3724      0.00000
 k-point     3 :       0.0000    0.0000    0.0000
  band No.  band energies     occupation
    198       2.8908      2.00000
    199       3.0588      2.00000
    200       5.3368      0.00000
    201       6.8011      0.00000
 k-point     1 :       0.3333    0.0000    0.5000
  band No.  band energies     occupation
    198       2.9621      2.00000
    199       3.2336      2.00000
    200       5.4562      0.00000
    201       6.2937      0.00000
```

So r²SCAN+rVV10 has the valence top at (0.333, 0.333, 0.5) and the conduction bottom at Γ, and its gap is 5.3368 − 3.2780 = 2.059 eV. The least direct gap is 2.223 eV, at (0.333, 0, 0.5).

A semilocal functional tends to make gaps too narrow, so the levels were calculated again in the hybrid HSE06. A gap needs fewer k-points than a spectrum does. It was run at 500 eV on a 3×2×2 mesh, with the band edges' own points added at no weight where the mesh lacks them. r²SCAN was run first with the same settings and no rVV10, to give the starting orbitals and a gap to compare with.

```
 k-point     8 :       0.3333    0.5000    0.5000
  band No.  band energies     occupation
    198       2.9976      2.00000
    199       3.2915      2.00000
    200       6.2132      0.00000
    201       6.4270      0.00000
 k-point     1 :       0.0000    0.0000    0.0000
  band No.  band energies     occupation
    198       2.9050      2.00000
    199       3.0770      2.00000
    200       5.3813      0.00000
    201       6.8543      0.00000
 k-point     6 :       0.3333    0.0000    0.5000
  band No.  band energies     occupation
    198       2.9776      2.00000
    199       3.2506      2.00000
    200       5.4932      0.00000
    201       6.3390      0.00000
```

Its gap is 5.3813 − 3.2915 = 2.090 eV, and its least direct gap among these few points 2.243 eV. The hybrid then took these settings and cycles.

```
ENCUT = 500
NBANDS = 216
GGA = PE
LHFCALC = True
HFSCREEN = 0.20787
PRECFOCK = Fast
```

```
       N       E                     dE             d eps       ncg     rms          rms(c)
DAV:   1    -0.314716709601E+03   -0.31472E+03   -0.57377E+00  6848   0.164E+01    0.467E+00
DAV:   2    -0.314804299226E+03   -0.87590E-01   -0.67710E-01  7776   0.683E+00    0.600E+00
DAV:   3    -0.314807629372E+03   -0.33301E-02   -0.98493E-02  6528   0.224E+00    0.485E+00
DAV:   4    -0.314808512840E+03   -0.88347E-03   -0.40481E-02  6024   0.143E+00    0.417E+00
DAV:   5    -0.314809634636E+03   -0.11218E-02   -0.18113E-02  5072   0.979E-01    0.320E+00
DAV:   6    -0.314809892554E+03   -0.25792E-03   -0.66584E-03  3760   0.739E-01    0.265E+00
DAV:   7    -0.314809908784E+03   -0.16230E-04   -0.32751E-03  2808   0.630E-01
   1 F= -.31480991E+03 E0= -.31480991E+03  d E =-.450462E-36
```

These are its levels at every point that was run.

```
 k-point     1 :       0.0000    0.0000    0.0000
  band No.  band energies     occupation
    198       1.9751      2.00000
    199       2.5377      2.00000
    200       5.5941      0.00000
    201       7.1156      0.00000
 k-point     2 :       0.3333    0.0000    0.0000
  band No.  band energies     occupation
    198       1.9754      2.00000
    199       2.6511      2.00000
    200       5.7616      0.00000
    201       6.5598      0.00000
 k-point     3 :       0.0000    0.5000    0.0000
  band No.  band energies     occupation
    198       1.9850      2.00000
    199       2.6842      2.00000
    200       6.3097      0.00000
    201       6.6946      0.00000
 k-point     4 :       0.3333    0.5000    0.0000
  band No.  band energies     occupation
    198       1.9972      2.00000
    199       2.7501      2.00000
    200       6.2251      0.00000
    201       6.9038      0.00000
 k-point     5 :       0.0000    0.0000    0.5000
  band No.  band energies     occupation
    198       2.0269      2.00000
    199       2.6569      2.00000
    200       5.8789      0.00000
    201       6.1888      0.00000
 k-point     6 :       0.3333    0.0000    0.5000
  band No.  band energies     occupation
    198       2.0638      2.00000
    199       2.7445      2.00000
    200       5.7019      0.00000
    201       6.6018      0.00000
 k-point     7 :       0.0000    0.5000    0.5000
  band No.  band energies     occupation
    198       2.0361      2.00000
    199       2.7320      2.00000
    200       6.2126      0.00000
    201       6.8432      0.00000
 k-point     8 :       0.3333    0.5000    0.5000
  band No.  band energies     occupation
    198       2.0860      2.00000
    199       2.7750      2.00000
    200       6.4778      0.00000
    201       6.7008      0.00000
 k-point     9 :       0.3333    0.3333    0.3333
  band No.  band energies     occupation
    198       2.0695      2.00000
    199       2.7780      2.00000
    200       6.2098      0.00000
    201       6.6014      0.00000
```

The valence top lies at (0.333, 0.333, 0.333) and the conduction bottom at Γ, so the gap is 5.5941 − 2.7780 = 2.816 eV. Among these points the least direct gap is 2.957 eV, at (0.333, 0, 0.5). At the same settings the hybrid thus changes the gap by +0.726 eV. Those settings, with no rVV10, a lower cutoff and fewer points, take the gap from r²SCAN+rVV10's 2.059 to 2.090 eV, which no error bar here covers. Against the gap of the spectrum's own bands, HSE06's lies 2.8161 − 2.0588 = 0.7573 eV higher. Moving all their empty levels up by that puts their least direct gap at 2.223 + 0.757 = 2.98 eV.

For an error bar both were run again on a 2×2×2 mesh. First r²SCAN, then HSE06:

```
 k-point     8 :       0.5000    0.5000    0.5000
  band No.  band energies     occupation
    198       3.0058      2.00000
    199       3.2967      2.00000
    200       6.2799      0.00000
    201       6.4357      0.00000
 k-point     1 :       0.0000    0.0000    0.0000
  band No.  band energies     occupation
    198       2.9054      2.00000
    199       3.0776      2.00000
    200       5.3816      0.00000
    201       6.8550      0.00000
```

```
 k-point     8 :       0.5000    0.5000    0.5000
  band No.  band energies     occupation
    198       2.0983      2.00000
    199       2.7887      2.00000
    200       6.5452      0.00000
    201       6.7130      0.00000
 k-point     1 :       0.0000    0.0000    0.0000
  band No.  band energies     occupation
    198       1.9750      2.00000
    199       2.5381      2.00000
    200       5.5939      0.00000
    201       7.1158      0.00000
```

Here the gaps are 5.3816 − 3.2967 = 2.085 eV and 5.5939 − 2.7887 = 2.805 eV, so the hybrid's change is +0.720 eV. HSE06's gaps on the two meshes differ by |2.8161 − 2.8052| = 0.0109 eV.

Heavy atoms' orbitals make up part of the band edges, so r²SCAN was also run with spinors and spin–orbit coupling, self-consistently on a 2×2×2 mesh with the band edges' own points added. These are the edges without the coupling, and then with it, where each level holds one electron.

```
 k-point     8 :       0.5000    0.5000    0.5000
  band No.  band energies     occupation
    198       2.7732      2.00000
    199       3.0638      2.00000
    200       6.0473      0.00000
    201       6.2033      0.00000
 k-point     1 :       0.0000    0.0000    0.0000
  band No.  band energies     occupation
    198       2.6729      2.00000
    199       2.8449      2.00000
    200       5.1493      0.00000
    201       6.6225      0.00000
```

```
 k-point     8 :       0.5000    0.5000    0.5000
  band No.  band energies     occupation
    395       2.8018      1.00000
    396       2.8018      1.00000
    397       3.0768      1.00000
    398       3.0768      1.00000
    399       6.0120      0.00000
    400       6.0120      0.00000
    401       6.1844      0.00000
    402       6.1844      0.00000
 k-point     1 :       0.0000    0.0000    0.0000
  band No.  band energies     occupation
    395       2.7148      1.00000
    396       2.7148      1.00000
    397       2.8626      1.00000
    398       2.8626      1.00000
    399       5.1436      0.00000
    400       5.1436      0.00000
    401       6.5343      0.00000
    402       6.5343      0.00000
```

The gap goes from 5.1493 − 3.0638 = 2.086 eV to 5.1436 − 3.0768 = 2.067 eV, a change of -0.019 eV. Added to HSE06's gap, that gives 2.80 eV. The spectrum below leaves the coupling out.

#### Which transitions are allowed

A transition's oscillator strength along an axis is f = ΔE |r|² / (ħ²/2m), with r the dipole between its two states, read from VASP's file WAVEDER. It is added up over degenerate levels, for one spin. ħ²/2m is 3.810 eV Å². Here and below, physical constants are CODATA's. V1 is the highest filled band and C1 the lowest empty one. Here a transition counts as allowed if f reaches 0.05 along some axis, as forbidden if it stays under 0.001, and as weak in between. These are the lowest at the points of the further run, among those from at most the 11 highest filled bands to at most the 7 lowest empty ones, with r²SCAN+rVV10's own energies.

At (0.333, 0, 0.5):

| ΔE (eV) | From | To | r² along x, y, z (Å²) | f along x | f along y | f along z | Kind |
| --- | --- | --- | --- | --- | --- | --- | --- |
| 2.223 | V1 (O p 48%, Tl s 34% and Ag d 13%) | C1 (Sb s 37%, O p 35% and O s 15%) | 0.1845, 0.1157, 0.5251 | 0.1076 | 0.0675 | 0.3063 | allowed |
| 2.494 | V2 (O p 50% and Ag d 47%) | C1 (Sb s 37%, O p 35% and O s 15%) | 0.0022, 0.0259, 0.1187 | 0.0014 | 0.0169 | 0.0777 | allowed |
| 2.628 | V3 (Ag d 53% and O p 44%) | C1 (Sb s 37%, O p 35% and O s 15%) | 0.0002, 0.0234, 0.0130 | 0.0002 | 0.0161 | 0.0090 | weak |
| 2.672 | V4 (O p 53% and Ag d 44%) | C1 (Sb s 37%, O p 35% and O s 15%) | 0.0237, 0.0070, 0.0192 | 0.0166 | 0.0049 | 0.0134 | weak |
| 2.819 | V5 (O p 62% and Ag d 33%) | C1 (Sb s 37%, O p 35% and O s 15%) | 0.1005, 0.0878, 0.0013 | 0.0743 | 0.0649 | 0.0010 | allowed |
| 2.857 | V6 (O p 62% and Ag d 34%) | C1 (Sb s 37%, O p 35% and O s 15%) | 0.0141, 0.0908, 0.0002 | 0.0106 | 0.0681 | 0.0002 | allowed |
| 2.919 | V7 (O p 59% and Ag d 37%) | C1 (Sb s 37%, O p 35% and O s 15%) | 0.0341, 0.0327, 0.0010 | 0.0261 | 0.0251 | 0.0008 | weak |
| 3.060 | V1 (O p 48%, Tl s 34% and Ag d 13%) | C2 (O p 36%, Sb s 29% and O s 14%) | 0.0676, 0.0171, 0.0959 | 0.0543 | 0.0138 | 0.0770 | allowed |
| 3.068 | V8 (O p 76% and Ag d 17%) | C1 (Sb s 37%, O p 35% and O s 15%) | 0.0419, 0.0787, 0.0085 | 0.0337 | 0.0634 | 0.0069 | allowed |
| 3.119 | V9 (O p 73% and Ag d 16%) | C1 (Sb s 37%, O p 35% and O s 15%) | 0.0784, 0.0012, 0.0784 | 0.0642 | 0.0010 | 0.0642 | allowed |
| 3.162 | V10 (O p 73% and Ag d 21%) | C1 (Sb s 37%, O p 35% and O s 15%) | 0.0135, 0.0144, 0.0096 | 0.0112 | 0.0119 | 0.0080 | weak |
| 3.220 | V11 (O p 64% and Ag d 23%) | C1 (Sb s 37%, O p 35% and O s 15%) | 0.0836, 0.0071, 0.1135 | 0.0707 | 0.0060 | 0.0959 | allowed |

At (0.333, 0.333, 0.333):

| ΔE (eV) | From | To | r² along x, y, z (Å²) | f along x | f along y | f along z | Kind |
| --- | --- | --- | --- | --- | --- | --- | --- |
| 2.664 | V1 (O p 45%, Tl s 33% and Ag d 18%) | C1 (O p 41%, Sb s 35% and O s 13%) | 0.1661, 0.0160, 0.1978 | 0.1161 | 0.0112 | 0.1383 | allowed |
| 2.968 | V2 (O p 50% and Ag d 47%) | C1 (O p 41%, Sb s 35% and O s 13%) | 0.0011, 0.0125, 0.0711 | 0.0008 | 0.0097 | 0.0554 | allowed |
| 3.007 | V1 (O p 45%, Tl s 33% and Ag d 18%) | C2 (O p 40%, Sb s 20% and O s 12%) | 0.0525, 0.3890, 0.0061 | 0.0415 | 0.3070 | 0.0049 | allowed |
| 3.129 | V3 (Ag d 51% and O p 46%) | C1 (O p 41%, Sb s 35% and O s 13%) | 0.0072, 0.0067, 0.0295 | 0.0059 | 0.0055 | 0.0242 | weak |
| 3.149 | V4 (O p 52% and Ag d 45%) | C1 (O p 41%, Sb s 35% and O s 13%) | 0.0083, 0.0035, 0.0044 | 0.0069 | 0.0029 | 0.0037 | weak |
| 3.310 | V5 (O p 55% and Ag d 41%) | C1 (O p 41%, Sb s 35% and O s 13%) | 0.0074, 0.0026, 0.0095 | 0.0064 | 0.0023 | 0.0082 | weak |
| 3.312 | V2 (O p 50% and Ag d 47%) | C2 (O p 40%, Sb s 20% and O s 12%) | 0.0027, 0.0076, 0.0043 | 0.0023 | 0.0066 | 0.0037 | weak |
| 3.373 | V6 (O p 54% and Ag d 42%) | C1 (O p 41%, Sb s 35% and O s 13%) | 0.0007, 0.0037, 0.0052 | 0.0006 | 0.0033 | 0.0046 | weak |
| 3.411 | V7 (O p 60% and Ag d 36%) | C1 (O p 41%, Sb s 35% and O s 13%) | 0.0240, 0.0138, 0.0042 | 0.0215 | 0.0123 | 0.0038 | weak |
| 3.472 | V3 (Ag d 51% and O p 46%) | C2 (O p 40%, Sb s 20% and O s 12%) | 0.0044, 0.0043, 0.0001 | 0.0040 | 0.0039 | 0.0001 | weak |
| 3.493 | V4 (O p 52% and Ag d 45%) | C2 (O p 40%, Sb s 20% and O s 12%) | 0.0179, 0.0032, 0.0005 | 0.0164 | 0.0029 | 0.0004 | weak |
| 3.529 | V8 (O p 79% and Ag d 11%) | C1 (O p 41%, Sb s 35% and O s 13%) | 0.0650, 0.0482, 0.0167 | 0.0602 | 0.0446 | 0.0155 | allowed |

At Γ:

| ΔE (eV) | From | To | r² along x, y, z (Å²) | f along x | f along y | f along z | Kind |
| --- | --- | --- | --- | --- | --- | --- | --- |
| 2.278 | V1 (O p 47%, Tl s 25% and Ag d 21%) | C1 (O p 33%, Sb s 31% and O s 14%) | 0.0021, 0.0006, 0.0033 | 0.0012 | 0.0004 | 0.0019 | weak |
| 2.446 | V2 (Ag d 56% and O p 40%) | C1 (O p 33%, Sb s 31% and O s 14%) | 0.0026, 0.0001, 0.0059 | 0.0017 | 0.0001 | 0.0038 | weak |
| 2.556 | V3 (O p 52% and Ag d 44%) | C1 (O p 33%, Sb s 31% and O s 14%) | 0.0016, 0.0039, 0.0012 | 0.0011 | 0.0026 | 0.0008 | weak |
| 2.634 | V4 (O p 48% and Ag d 42%) | C1 (O p 33%, Sb s 31% and O s 14%) | 0.0020, 0.0046, 0.0008 | 0.0014 | 0.0032 | 0.0006 | weak |
| 2.649 | V5 (O p 56% and Ag d 41%) | C1 (O p 33%, Sb s 31% and O s 14%) | 0.0454, 0.0636, 0.0000 | 0.0316 | 0.0442 | 0.0000 | weak |
| 2.779 | V6 (O p 49% and Ag d 43%) | C1 (O p 33%, Sb s 31% and O s 14%) | 0.0045, 0.0346, 0.0080 | 0.0033 | 0.0253 | 0.0059 | weak |
| 2.831 | V7 (O p 68% and Ag d 28%) | C1 (O p 33%, Sb s 31% and O s 14%) | 0.0733, 0.1151, 0.0028 | 0.0545 | 0.0855 | 0.0021 | allowed |
| 2.911 | V8 (O p 81% and Ag d 15%) | C1 (O p 33%, Sb s 31% and O s 14%) | 0.0153, 0.1200, 0.0003 | 0.0117 | 0.0917 | 0.0003 | allowed |
| 3.037 | V9 (O p 54% and Ag d 44%) | C1 (O p 33%, Sb s 31% and O s 14%) | 0.0067, 0.0000, 0.0061 | 0.0054 | 0.0000 | 0.0048 | weak |
| 3.054 | V10 (O p 84% and Ag d 12%) | C1 (O p 33%, Sb s 31% and O s 14%) | 0.0075, 0.0147, 0.0056 | 0.0060 | 0.0118 | 0.0045 | weak |
| 3.124 | V11 (O p 85%) | C1 (O p 33%, Sb s 31% and O s 14%) | 0.0092, 0.0000, 0.0028 | 0.0076 | 0.0000 | 0.0023 | weak |
| 3.742 | V1 (O p 47%, Tl s 25% and Ag d 21%) | C2 (O p 31%, Tl p 23% and Ag s 12%) | 0.0546, 0.3047, 0.0066 | 0.0536 | 0.2993 | 0.0065 | allowed |

The lowest transition, at (0.333, 0, 0.5), goes from O p 48%, Tl s 34% and Ag d 13% to Sb s 37%, O p 35% and O s 15%. It is allowed, with f = 0.306 along z.

#### The spectrum

These are rows of VASP's imaginary part, every 0.1 eV and then every 0.5, on the 3×3×2 mesh, from just under the gap, before any shift.

```
  frequency dependent IMAGINARY DIELECTRIC FUNCTION (independent particle, no local field effects) density-density
     E(ev)      X         Y         Z        XY        YZ        ZX
    2.000000    0.000000    0.000000    0.000000    0.000000    0.000000    0.000000
    2.100000    0.000000    0.000000    0.000000    0.000000    0.000000    0.000000
    2.200000    0.000000    0.000000    0.000000    0.000000    0.000000    0.000000
    2.300000    0.157701    0.155389    0.346077    0.089383   -0.134633   -0.157957
    2.400000    0.406607    0.454893    0.896038    0.159635   -0.322953   -0.337390
    2.500000    0.374109    0.573959    0.837004    0.084402   -0.310883   -0.320214
    2.600000    0.559053    1.606623    1.279184    0.011080   -0.570675   -0.520694
    2.700000    0.258859    0.373546    0.575335   -0.065220   -0.080294   -0.210177
    2.800000    0.133288    0.167664    0.224020   -0.054860    0.043361   -0.042887
    2.900000    0.375233    0.416870    0.256777   -0.224633    0.068654   -0.011685
    3.000000    0.577105    0.663841    0.333234   -0.285421    0.057154    0.002452
    3.100000    1.201808    1.286130    0.570916   -0.142734   -0.038062    0.036688
    3.200000    0.996105    1.201807    0.599771   -0.209045   -0.042678   -0.108024
    3.300000    1.216788    1.180494    0.662382   -0.026669   -0.052641   -0.172033
    3.400000    1.336269    1.271650    0.706891    0.016621   -0.048459   -0.198044
    3.500000    1.465163    1.532663    0.882303   -0.090560   -0.029769   -0.226532
    3.600000    1.832140    2.245794    1.075693   -0.522161   -0.015916   -0.178233
    3.700000    1.821823    2.120168    1.339981   -0.474179   -0.064381    0.061761
    3.800000    1.412817    1.466880    1.448251   -0.281735    0.146725    0.341096
    3.900000    1.488232    1.581529    1.793751   -0.360879    0.170676    0.365185
    4.000000    1.232972    1.361139    1.978827   -0.065067    0.161848    0.424984
    4.100000    1.347646    1.302274    2.039147    0.092698    0.096074    0.397545
    4.200000    1.578163    1.238854    1.955538    0.116111    0.209813    0.249254
    4.300000    1.565335    1.330724    1.941522    0.031907    0.211689    0.222177
    4.400000    1.383142    1.473118    1.581287   -0.034567    0.008029    0.076816
    4.500000    1.627849    1.405177    1.760733    0.074371    0.096141   -0.085971
    4.600000    1.599299    1.465892    1.795343   -0.016554    0.245330   -0.051846
    4.700000    1.596869    1.332167    2.057047    0.126193    0.060307   -0.046487
    4.800000    1.898982    1.752256    2.135447   -0.177909    0.021131   -0.158324
    4.900000    1.836505    1.591186    2.133653    0.010145   -0.066702   -0.194504
    5.000000    1.911206    1.846131    2.146299   -0.041701    0.086683   -0.067407
    5.100000    1.997009    1.732680    2.165657    0.306951   -0.016603   -0.096936
    5.200000    2.244470    1.696357    2.303148    0.359318    0.092772    0.071066
    5.300000    1.800792    1.418192    1.966250    0.216152    0.017590   -0.102170
    5.400000    1.976069    1.701807    1.921858    0.242003    0.020328   -0.105613
    5.500000    1.829314    1.661069    1.990001    0.170645   -0.028590    0.003736
    5.600000    1.871456    1.708197    1.853791    0.033515   -0.053932   -0.137428
    5.700000    1.932883    1.862799    2.043836   -0.008193   -0.160340   -0.266185
    5.800000    2.181141    2.156403    2.229782   -0.021065   -0.265710   -0.224238
    5.900000    2.148462    1.921614    2.109227    0.037833   -0.155056   -0.338848
    6.000000    2.120737    1.804016    2.183061    0.307488   -0.133400   -0.201397
    6.100000    2.163068    1.780975    2.282510    0.112259   -0.078152   -0.489862
    6.200000    2.423249    2.011502    2.414169    0.278868   -0.169123   -0.441202
    6.300000    2.452440    1.992803    2.120082    0.306413   -0.169386   -0.336432
    6.400000    2.549329    2.109320    2.394850    0.246121   -0.266203   -0.574372
    6.500000    2.843463    3.545190    2.319425   -0.289545   -0.267758   -0.535037
    6.600000    2.837268    3.588992    2.696482   -0.331240   -0.278104   -0.315174
    6.700000    2.713672    3.672090    2.580083   -0.465695   -0.194257   -0.331307
    6.800000    2.610788    3.235690    2.224535   -0.211653   -0.084844   -0.108705
    6.900000    2.403147    3.508071    2.156509   -0.721887   -0.179048   -0.191565
    7.000000    2.420161    2.815160    2.204849   -0.185129   -0.095296   -0.071979
    7.100000    2.127144    2.969578    2.051039   -0.515861   -0.137961   -0.090169
    7.200000    2.548079    5.055637    2.119204   -1.314039   -0.135350   -0.045942
    7.300000    2.606523    4.667491    2.313486   -1.235392   -0.126798    0.073217
    7.400000    2.416791    3.882518    2.271710   -0.772362   -0.137256    0.108160
    7.500000    2.251138    3.304009    2.129722   -0.523741   -0.037094    0.022964
    7.600000    2.661529    3.470348    2.414001   -0.454371    0.036392   -0.095022
    7.700000    2.667153    4.115895    2.599540   -0.634963   -0.108356   -0.058415
    7.800000    2.768514    3.650063    3.040290   -0.409905   -0.122359   -0.141607
    7.900000    2.780996    4.427723    2.988327   -0.753026    0.042320    0.007306
    8.000000    2.689243    3.627469    3.204486   -0.274123   -0.036576    0.032611
    8.100000    2.662106    3.577496    3.019508   -0.503966    0.001609    0.202748
    8.200000    2.993620    3.437565    3.543151   -0.319980   -0.055178   -0.148827
    8.300000    2.932596    3.559658    3.829856   -0.378673   -0.044721   -0.004685
    8.400000    2.750688    4.054964    3.322507   -0.696867    0.018689    0.244412
    8.500000    2.619694    3.735908    3.035943   -0.650507   -0.002087    0.119993
    8.600000    2.649187    3.420576    2.948494   -0.465746    0.335049    0.084923
    8.700000    2.837981    4.175951    3.120250   -0.674892    0.239724    0.292808
    8.800000    2.949728    4.542534    3.283400   -0.873068    0.139093    0.391736
    8.900000    3.114686    4.598194    3.514640   -0.815883    0.172145    0.438943
    9.000000    3.073749    4.103729    3.747735   -0.576629    0.072067    0.505407
    9.100000    2.790579    3.761909    3.418354   -0.408153    0.176153    0.567266
    9.200000    3.043091    3.837060    3.256095   -0.550273    0.092328    0.536557
    9.300000    2.813422    3.881521    3.183016   -0.556393    0.123599    0.305348
    9.400000    2.889478    3.944910    3.471601   -0.514829    0.067696    0.215206
    9.500000    3.097962    3.931855    3.360935   -0.398702    0.305413    0.475022
    9.600000    3.507863    4.275787    3.397419   -0.571091    0.163500    0.416518
    9.700000    3.362091    4.402035    3.375740   -0.514526    0.056111    0.259631
    9.800000    3.268961    3.832099    3.179568   -0.481728    0.215367    0.050748
    9.900000    3.409994    3.244574    3.238880   -0.123526    0.069570    0.050283
   10.000000    3.437099    3.651575    3.157858   -0.266234    0.018460   -0.082961
   10.100000    3.410731    3.277469    3.457370   -0.056270   -0.056379   -0.056540
   10.200000    3.656303    3.243191    3.722713    0.231574    0.116497    0.017968
   10.300000    3.659277    3.147288    3.472641    0.207805   -0.014665   -0.192650
   10.400000    3.337768    3.136102    3.023813    0.157137   -0.223488   -0.340522
   10.500000    3.526612    3.316266    3.099576    0.340073   -0.277840   -0.467618
   10.600000    2.984141    2.579998    2.910387    0.196564   -0.089767   -0.194890
   10.700000    3.279652    2.986725    3.186050    0.147914   -0.099220   -0.211854
   10.800000    2.774819    2.796385    2.554807   -0.090944   -0.057614   -0.068922
   10.900000    3.025404    2.574404    2.532370    0.264503   -0.012832   -0.132864
   11.000000    2.741393    2.137684    2.502718    0.148215    0.141693    0.002359
   11.100000    2.694929    2.202368    2.691312    0.170460   -0.037441   -0.148829
   11.200000    2.556471    2.082898    2.839004    0.363097    0.052594   -0.025052
   11.300000    2.595622    2.045577    2.666752    0.231656   -0.033995   -0.046328
   11.400000    2.704721    2.003686    2.643021    0.269894   -0.013319    0.029506
   11.500000    2.630175    2.094725    2.580778    0.275437   -0.004479   -0.066414
   11.600000    2.692808    2.287858    2.557921    0.198551   -0.086536   -0.184157
   11.700000    2.536987    2.144828    2.423151    0.272692   -0.196563   -0.296796
   11.800000    2.671548    2.151410    2.550513    0.252820   -0.109557   -0.124350
   11.900000    2.476110    2.283577    2.428880    0.181743    0.066072    0.012004
   12.000000    2.496855    2.207247    2.364427    0.150028   -0.023631    0.096899
   12.100000    2.712054    2.248788    2.141451    0.075387    0.020628    0.089935
   12.200000    2.583446    2.456760    2.409830    0.183170    0.137931    0.081716
   12.500000    2.347148    2.210216    2.221734    0.113033    0.003467   -0.039809
   13.000000    1.989118    2.095657    1.844969    0.067955   -0.138154   -0.084029
   13.500000    2.191409    1.835612    1.648269    0.113623   -0.228215   -0.407896
   14.000000    1.864727    1.833904    1.587691    0.102999   -0.127288   -0.309198
   14.500000    1.753634    1.630306    1.490283    0.087291   -0.082802   -0.135446
   15.000000    1.728604    1.792879    1.661160   -0.023076    0.007867   -0.048238
   15.500000    1.963802    1.928254    1.792676   -0.010176    0.030056   -0.018218
   16.000000    1.975814    2.042838    1.990590    0.024253    0.038377    0.066306
   16.500000    1.960258    1.795564    1.965763    0.044835    0.034227    0.154184
   17.000000    1.863810    1.929668    1.961002   -0.151813    0.037507    0.161032
   17.500000    1.695579    1.973928    1.988988   -0.005893    0.164821    0.183987
   18.000000    1.755918    1.713937    1.908485   -0.007458    0.119322    0.292310
   18.500000    1.714126    1.581724    1.731477   -0.021285    0.050146    0.079988
   19.000000    1.725661    1.515133    1.807550   -0.007076    0.108448    0.060054
   19.500000    1.543643    1.629177    1.661395   -0.043277   -0.008095    0.038665
   20.000000    1.413565    1.385290    1.573064    0.025732   -0.039544    0.017131
   20.500000    1.445952    1.354717    1.472938    0.087722   -0.017199   -0.049054
   21.000000    1.436161    1.126292    1.232860    0.281069    0.006737    0.041766
   21.500000    0.957677    0.846853    0.938372    0.103093    0.009374    0.047767
   22.000000    0.840930    0.782172    0.777463    0.044880    0.037512   -0.021933
   22.500000    0.750942    0.785956    0.786174    0.023362    0.045773    0.030362
   23.000000    0.699010    0.688701    0.702621    0.012067    0.023313    0.044590
   23.500000    0.688426    0.677428    0.697587    0.000333    0.028857   -0.002521
   24.000000    0.663077    0.646561    0.662776    0.018588    0.015948   -0.013780
```

Every transition under 30 eV was moved up by the 0.757 eV that brings the gap to HSE06's, with its dipole kept, and ε₁ was found again. That takes the mean static permittivity from 3.91 to 3.64, with principal values from 3.49 to 3.81.

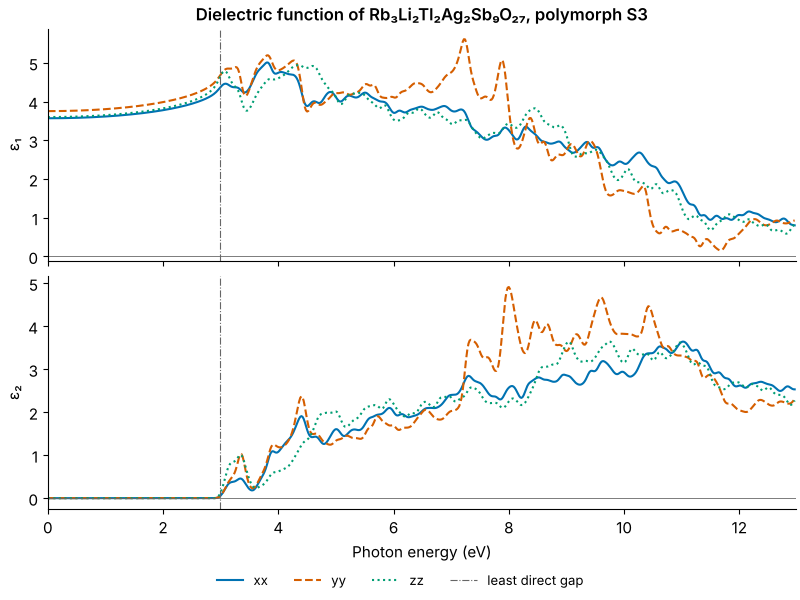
The real (top) and imaginary (bottom) diagonal parts of the dielectric tensor from independent transitions in r²SCAN+rVV10, moved up by 0.76 eV to HSE06's gap, smoothed by 0.05 eV.

The table gives the tensor that results, in the axes above, each value as a mean over 0.02 eV. The complex index is n + ik = √ε, the absorption coefficient is α = 4πk/λ, and the reflectance face on is |(√ε − 1)/(√ε + 1)|². In the table n, k and α are those of the mean of the tensor's diagonal, and R is the mean over its three principal polarisations.

| Energy (eV) | ε₁ xx | ε₁ yy | ε₁ zz | ε₁ xy | ε₁ xz | ε₁ yz | ε₂ xx | ε₂ yy | ε₂ zz | ε₂ xy | ε₂ xz | ε₂ yz | n | k | α (1/µm) | R (%) |
| --- | --- | --- | --- | --- | --- | --- | --- | --- | --- | --- | --- | --- | --- | --- | --- | --- |
| 0.0 | 3.57 | 3.75 | 3.60 | -0.11 | -0.05 | -0.03 | 0.00 | 0.00 | 0.00 | 0.00 | 0.00 | 0.00 | 1.908 | 0.000 | 0.00 | 9.7 |
| 0.5 | 3.58 | 3.77 | 3.61 | -0.11 | -0.05 | -0.03 | 0.00 | 0.00 | 0.00 | 0.00 | 0.00 | 0.00 | 1.911 | 0.000 | 0.00 | 9.8 |
| 1.0 | 3.61 | 3.80 | 3.65 | -0.12 | -0.05 | -0.03 | 0.00 | 0.00 | 0.00 | 0.00 | 0.00 | 0.00 | 1.921 | 0.000 | 0.00 | 9.9 |
| 1.5 | 3.68 | 3.87 | 3.71 | -0.12 | -0.06 | -0.04 | 0.00 | 0.00 | 0.00 | 0.00 | 0.00 | 0.00 | 1.938 | 0.000 | 0.00 | 10.2 |
| 2.0 | 3.78 | 3.99 | 3.82 | -0.13 | -0.07 | -0.05 | 0.00 | 0.00 | 0.00 | 0.00 | 0.00 | 0.00 | 1.965 | 0.000 | 0.00 | 10.6 |
| 2.1 | 3.80 | 4.02 | 3.85 | -0.13 | -0.07 | -0.05 | 0.00 | 0.00 | 0.00 | 0.00 | 0.00 | 0.00 | 1.973 | 0.000 | 0.00 | 10.7 |
| 2.2 | 3.83 | 4.05 | 3.89 | -0.13 | -0.07 | -0.05 | 0.00 | 0.00 | 0.00 | 0.00 | 0.00 | 0.00 | 1.981 | 0.000 | 0.00 | 10.8 |
| 2.3 | 3.87 | 4.09 | 3.92 | -0.13 | -0.08 | -0.06 | 0.00 | 0.00 | 0.00 | 0.00 | 0.00 | 0.00 | 1.990 | 0.000 | 0.00 | 11.0 |
| 2.4 | 3.90 | 4.13 | 3.96 | -0.13 | -0.09 | -0.06 | 0.00 | 0.00 | 0.00 | 0.00 | 0.00 | 0.00 | 2.000 | 0.000 | 0.00 | 11.1 |
| 2.5 | 3.94 | 4.18 | 4.01 | -0.13 | -0.09 | -0.07 | 0.00 | 0.00 | 0.00 | 0.00 | 0.00 | 0.00 | 2.011 | 0.000 | 0.00 | 11.3 |
| 2.6 | 3.99 | 4.23 | 4.07 | -0.13 | -0.10 | -0.07 | 0.00 | 0.00 | 0.00 | 0.00 | 0.00 | 0.00 | 2.024 | 0.000 | 0.00 | 11.5 |
| 2.7 | 4.05 | 4.30 | 4.14 | -0.14 | -0.12 | -0.09 | 0.00 | 0.00 | 0.00 | 0.00 | 0.00 | 0.00 | 2.040 | 0.000 | 0.00 | 11.7 |
| 2.8 | 4.12 | 4.38 | 4.23 | -0.13 | -0.14 | -0.11 | 0.00 | 0.00 | 0.00 | 0.00 | 0.00 | 0.00 | 2.060 | 0.000 | 0.00 | 12.0 |
| 2.9 | 4.21 | 4.49 | 4.37 | -0.13 | -0.18 | -0.14 | 0.00 | 0.00 | 0.00 | 0.00 | 0.00 | 0.00 | 2.087 | 0.000 | 0.00 | 12.4 |
| 3.0 | 4.39 | 4.70 | 4.69 | -0.08 | -0.29 | -0.24 | 0.03 | 0.03 | 0.06 | 0.02 | -0.03 | -0.03 | 2.143 | 0.009 | 0.27 | 13.2 |
| 3.1 | 4.50 | 4.89 | 4.86 | -0.12 | -0.31 | -0.26 | 0.29 | 0.30 | 0.63 | 0.14 | -0.26 | -0.23 | 2.181 | 0.093 | 2.92 | 13.9 |
| 3.2 | 4.34 | 4.82 | 4.40 | -0.27 | -0.12 | -0.08 | 0.37 | 0.48 | 0.84 | 0.14 | -0.32 | -0.31 | 2.130 | 0.132 | 4.29 | 13.3 |
| 3.3 | 4.39 | 5.00 | 4.36 | -0.32 | -0.09 | -0.04 | 0.42 | 0.67 | 0.86 | 0.02 | -0.34 | -0.29 | 2.147 | 0.152 | 5.08 | 13.5 |
| 3.4 | 4.18 | 3.94 | 3.73 | -0.33 | 0.23 | 0.36 | 0.41 | 0.84 | 0.89 | -0.06 | -0.36 | -0.26 | 1.995 | 0.179 | 6.15 | 11.5 |
| 3.5 | 4.33 | 4.32 | 3.78 | -0.30 | 0.25 | 0.27 | 0.18 | 0.25 | 0.39 | -0.06 | -0.12 | -0.01 | 2.036 | 0.067 | 2.39 | 11.7 |
| 3.6 | 4.70 | 4.81 | 4.15 | -0.38 | 0.15 | 0.15 | 0.18 | 0.21 | 0.19 | -0.10 | -0.02 | 0.06 | 2.134 | 0.045 | 1.64 | 13.1 |
| 3.7 | 4.87 | 5.04 | 4.36 | -0.30 | 0.09 | 0.06 | 0.47 | 0.52 | 0.27 | -0.27 | -0.01 | 0.06 | 2.183 | 0.096 | 3.59 | 13.9 |
| 3.8 | 5.05 | 5.22 | 4.55 | -0.14 | 0.04 | -0.01 | 0.64 | 0.73 | 0.36 | -0.29 | 0.01 | 0.02 | 2.227 | 0.130 | 5.00 | 14.6 |
| 3.9 | 4.60 | 4.86 | 4.56 | -0.19 | -0.06 | 0.04 | 1.21 | 1.38 | 0.63 | -0.16 | -0.11 | -0.03 | 2.176 | 0.247 | 9.75 | 14.3 |
| 4.0 | 4.77 | 4.79 | 4.60 | -0.04 | -0.03 | 0.03 | 1.04 | 1.16 | 0.61 | -0.16 | -0.14 | -0.06 | 2.183 | 0.215 | 8.71 | 14.2 |
| 4.1 | 4.75 | 4.89 | 4.68 | -0.11 | 0.04 | 0.06 | 1.24 | 1.18 | 0.68 | 0.03 | -0.18 | -0.04 | 2.197 | 0.236 | 9.80 | 14.5 |
| 4.2 | 4.69 | 5.00 | 4.83 | -0.31 | 0.11 | 0.08 | 1.37 | 1.36 | 0.76 | -0.02 | -0.21 | -0.05 | 2.216 | 0.263 | 11.17 | 14.9 |
| 4.3 | 4.69 | 5.11 | 4.93 | -0.49 | 0.25 | 0.10 | 1.67 | 1.83 | 1.01 | -0.22 | -0.24 | -0.02 | 2.241 | 0.335 | 14.60 | 15.6 |
| 4.4 | 4.32 | 4.53 | 4.97 | -0.24 | 0.43 | 0.06 | 2.05 | 2.66 | 1.27 | -0.72 | -0.09 | 0.01 | 2.193 | 0.454 | 20.26 | 15.9 |
| 4.5 | 3.77 | 3.61 | 4.85 | 0.16 | 0.47 | 0.23 | 1.51 | 1.70 | 1.33 | -0.32 | 0.23 | 0.00 | 2.053 | 0.369 | 16.81 | 13.2 |
| 4.6 | 4.06 | 4.02 | 4.95 | 0.07 | 0.25 | 0.15 | 1.39 | 1.43 | 1.53 | -0.27 | 0.39 | 0.21 | 2.111 | 0.343 | 15.99 | 13.8 |
| 4.7 | 3.90 | 3.86 | 4.77 | 0.30 | 0.12 | 0.04 | 1.43 | 1.51 | 1.97 | -0.25 | 0.42 | 0.17 | 2.082 | 0.393 | 18.74 | 13.8 |
| 4.8 | 4.14 | 3.99 | 4.52 | 0.25 | -0.04 | -0.02 | 1.18 | 1.25 | 1.94 | 0.01 | 0.44 | 0.12 | 2.083 | 0.349 | 17.00 | 13.5 |
| 4.9 | 4.29 | 4.08 | 4.27 | 0.12 | -0.21 | 0.06 | 1.41 | 1.18 | 1.96 | 0.16 | 0.32 | 0.13 | 2.085 | 0.364 | 18.07 | 13.7 |
| 5.0 | 4.13 | 4.24 | 4.20 | -0.04 | -0.23 | -0.04 | 1.68 | 1.42 | 2.13 | 0.03 | 0.31 | 0.32 | 2.090 | 0.417 | 21.15 | 14.1 |
| 5.1 | 3.93 | 4.24 | 3.84 | -0.04 | -0.36 | -0.21 | 1.44 | 1.36 | 1.76 | 0.00 | 0.17 | 0.08 | 2.036 | 0.373 | 19.30 | 13.1 |
| 5.2 | 4.17 | 4.17 | 4.17 | 0.03 | -0.35 | -0.05 | 1.50 | 1.51 | 1.65 | -0.01 | 0.05 | -0.01 | 2.076 | 0.374 | 19.71 | 13.5 |
| 5.3 | 4.11 | 4.22 | 4.22 | -0.07 | -0.24 | -0.03 | 1.60 | 1.34 | 1.84 | 0.11 | -0.02 | 0.17 | 2.081 | 0.383 | 20.57 | 13.7 |
| 5.4 | 4.10 | 4.24 | 4.24 | -0.02 | -0.24 | -0.22 | 1.55 | 1.37 | 1.86 | 0.03 | 0.00 | 0.15 | 2.083 | 0.382 | 20.92 | 13.7 |
| 5.5 | 4.27 | 4.53 | 4.15 | -0.21 | -0.30 | -0.18 | 1.69 | 1.39 | 2.13 | 0.04 | -0.10 | 0.03 | 2.118 | 0.410 | 22.86 | 14.4 |
| 5.6 | 4.05 | 4.21 | 3.96 | 0.07 | -0.20 | -0.20 | 1.93 | 1.69 | 2.15 | -0.09 | -0.23 | -0.02 | 2.072 | 0.464 | 26.35 | 14.1 |
| 5.7 | 4.06 | 4.39 | 3.85 | 0.01 | -0.07 | -0.07 | 2.00 | 2.16 | 2.24 | -0.19 | -0.01 | -0.02 | 2.088 | 0.511 | 29.53 | 14.8 |
| 5.8 | 3.98 | 4.09 | 3.80 | 0.22 | -0.13 | -0.19 | 1.98 | 1.75 | 1.96 | 0.09 | -0.24 | -0.03 | 2.042 | 0.465 | 27.31 | 13.7 |
| 5.9 | 3.93 | 3.97 | 3.77 | -0.01 | -0.01 | -0.04 | 2.21 | 1.82 | 2.51 | 0.23 | -0.03 | 0.13 | 2.043 | 0.534 | 31.91 | 14.5 |
| 6.0 | 3.60 | 4.13 | 3.48 | -0.16 | -0.21 | -0.22 | 2.01 | 1.83 | 2.23 | 0.26 | 0.02 | -0.01 | 1.998 | 0.506 | 30.76 | 13.7 |
| 6.1 | 3.87 | 4.30 | 3.55 | -0.19 | -0.17 | -0.17 | 1.94 | 1.50 | 2.03 | 0.19 | -0.12 | 0.02 | 2.027 | 0.450 | 27.80 | 13.5 |
| 6.2 | 3.68 | 4.25 | 3.60 | -0.27 | -0.14 | -0.21 | 1.95 | 1.63 | 1.82 | 0.31 | -0.13 | -0.07 | 2.011 | 0.448 | 28.13 | 13.3 |
| 6.3 | 3.83 | 4.40 | 3.71 | -0.35 | -0.22 | -0.20 | 1.93 | 1.65 | 2.08 | 0.18 | 0.01 | 0.05 | 2.047 | 0.460 | 29.39 | 13.9 |
| 6.4 | 3.84 | 4.49 | 3.81 | -0.35 | -0.31 | -0.33 | 1.93 | 1.93 | 1.97 | -0.01 | -0.27 | -0.21 | 2.066 | 0.470 | 30.48 | 14.1 |
| 6.5 | 3.91 | 4.54 | 3.82 | -0.25 | -0.17 | -0.23 | 2.04 | 2.08 | 2.35 | 0.03 | -0.12 | -0.35 | 2.087 | 0.517 | 34.05 | 14.8 |
| 6.6 | 3.77 | 4.26 | 3.57 | -0.21 | -0.24 | -0.07 | 2.07 | 2.04 | 2.26 | -0.01 | -0.23 | -0.25 | 2.034 | 0.521 | 34.87 | 14.2 |
| 6.7 | 3.73 | 4.26 | 3.61 | -0.12 | -0.11 | -0.06 | 2.10 | 1.87 | 2.03 | 0.22 | -0.33 | -0.15 | 2.028 | 0.494 | 33.52 | 13.9 |
| 6.8 | 3.81 | 4.40 | 3.70 | -0.41 | -0.30 | -0.02 | 2.10 | 1.80 | 2.42 | 0.21 | -0.29 | -0.10 | 2.057 | 0.512 | 35.30 | 14.5 |
| 6.9 | 3.93 | 4.67 | 3.57 | -0.26 | -0.13 | -0.13 | 2.28 | 1.89 | 2.32 | 0.14 | -0.48 | -0.15 | 2.080 | 0.520 | 36.34 | 14.9 |
| 7.0 | 3.72 | 4.71 | 3.35 | -0.44 | 0.04 | -0.09 | 2.41 | 2.09 | 2.43 | 0.29 | -0.35 | -0.16 | 2.059 | 0.561 | 39.79 | 15.1 |
| 7.1 | 3.70 | 4.97 | 3.55 | -0.63 | -0.10 | -0.13 | 2.39 | 2.04 | 2.22 | 0.29 | -0.46 | -0.27 | 2.088 | 0.531 | 38.20 | 15.2 |
| 7.2 | 3.79 | 5.62 | 3.47 | -0.94 | 0.14 | 0.00 | 2.59 | 2.22 | 2.34 | 0.18 | -0.52 | -0.24 | 2.145 | 0.555 | 40.50 | 16.3 |
| 7.3 | 3.42 | 4.97 | 3.52 | -0.80 | 0.34 | 0.04 | 2.92 | 3.92 | 2.57 | -0.32 | -0.49 | -0.29 | 2.125 | 0.738 | 54.59 | 17.6 |
| 7.4 | 3.29 | 4.51 | 3.24 | -0.72 | 0.30 | 0.16 | 2.70 | 3.67 | 2.56 | -0.41 | -0.38 | -0.23 | 2.051 | 0.726 | 54.42 | 16.6 |
| 7.5 | 3.15 | 3.94 | 3.02 | -0.46 | 0.40 | 0.13 | 2.70 | 3.35 | 2.48 | -0.34 | -0.19 | -0.10 | 1.972 | 0.721 | 54.78 | 15.7 |
| 7.6 | 2.98 | 4.23 | 3.10 | -0.84 | 0.27 | 0.05 | 2.54 | 3.19 | 2.26 | -0.41 | -0.18 | -0.13 | 1.973 | 0.675 | 51.97 | 15.0 |
| 7.7 | 3.08 | 3.95 | 3.18 | -0.46 | 0.36 | 0.14 | 2.33 | 3.14 | 2.22 | -0.45 | -0.18 | -0.15 | 1.957 | 0.655 | 51.13 | 14.6 |
| 7.8 | 3.04 | 4.52 | 3.16 | -0.84 | 0.31 | 0.07 | 2.37 | 2.87 | 2.26 | -0.33 | -0.03 | -0.12 | 1.992 | 0.628 | 49.67 | 14.7 |
| 7.9 | 3.43 | 5.59 | 3.34 | -1.09 | 0.33 | 0.08 | 2.34 | 4.37 | 2.04 | -1.07 | -0.11 | -0.09 | 2.141 | 0.681 | 54.54 | 16.4 |
| 8.0 | 3.27 | 3.77 | 3.48 | -0.34 | 0.39 | 0.11 | 2.59 | 5.15 | 2.28 | -1.38 | 0.09 | -0.13 | 2.043 | 0.817 | 66.27 | 17.3 |
| 8.1 | 2.99 | 2.74 | 3.29 | 0.22 | 0.23 | 0.12 | 2.64 | 4.30 | 2.32 | -1.07 | 0.07 | -0.16 | 1.913 | 0.807 | 66.25 | 16.5 |
| 8.2 | 3.03 | 2.77 | 3.36 | 0.26 | 0.14 | 0.17 | 2.23 | 3.49 | 2.10 | -0.64 | 0.15 | -0.05 | 1.880 | 0.693 | 57.59 | 14.7 |
| 8.3 | 3.56 | 3.36 | 3.72 | 0.13 | 0.04 | 0.12 | 2.62 | 3.27 | 2.25 | -0.31 | -0.08 | -0.02 | 2.002 | 0.677 | 56.96 | 15.6 |
| 8.4 | 3.33 | 3.85 | 3.83 | -0.15 | 0.15 | -0.02 | 2.62 | 4.05 | 2.50 | -0.75 | 0.12 | -0.07 | 2.055 | 0.743 | 63.30 | 16.8 |
| 8.5 | 3.18 | 2.87 | 3.93 | 0.21 | 0.09 | 0.06 | 2.85 | 4.22 | 2.92 | -0.53 | -0.17 | -0.10 | 2.004 | 0.831 | 71.57 | 17.8 |
| 8.6 | 2.94 | 3.19 | 3.47 | -0.10 | 0.37 | 0.24 | 2.71 | 3.72 | 3.07 | -0.45 | -0.03 | -0.18 | 1.963 | 0.807 | 70.38 | 16.8 |
| 8.7 | 2.85 | 2.36 | 3.41 | 0.27 | 0.32 | 0.14 | 2.74 | 4.06 | 3.00 | -0.53 | 0.01 | 0.05 | 1.901 | 0.860 | 75.81 | 17.3 |
| 8.8 | 2.90 | 2.52 | 3.22 | -0.05 | 0.38 | 0.14 | 2.75 | 3.52 | 3.13 | -0.30 | 0.20 | -0.05 | 1.889 | 0.830 | 73.99 | 16.4 |
| 8.9 | 3.04 | 2.62 | 3.45 | 0.03 | 0.07 | 0.10 | 2.88 | 3.57 | 3.29 | -0.51 | 0.03 | -0.06 | 1.934 | 0.839 | 75.66 | 17.0 |
| 9.0 | 2.77 | 2.72 | 3.17 | -0.03 | 0.38 | 0.21 | 2.74 | 3.26 | 3.59 | -0.25 | 0.11 | 0.07 | 1.896 | 0.842 | 76.84 | 16.6 |
| 9.1 | 2.54 | 2.89 | 2.39 | -0.24 | 0.45 | 0.18 | 2.77 | 3.64 | 3.54 | -0.48 | 0.16 | 0.00 | 1.847 | 0.898 | 82.80 | 17.0 |
| 9.2 | 2.69 | 2.54 | 2.53 | 0.05 | 0.21 | 0.20 | 2.63 | 3.85 | 3.28 | -0.60 | 0.13 | -0.14 | 1.836 | 0.886 | 82.64 | 16.8 |
| 9.3 | 2.87 | 2.54 | 2.77 | 0.10 | 0.33 | 0.43 | 2.67 | 3.45 | 3.30 | -0.49 | 0.25 | 0.31 | 1.855 | 0.846 | 79.71 | 16.3 |
| 9.4 | 3.00 | 3.07 | 2.68 | -0.10 | 0.35 | 0.05 | 3.25 | 4.06 | 3.33 | -0.63 | 0.26 | 0.38 | 1.938 | 0.915 | 87.14 | 18.0 |
| 9.5 | 2.80 | 2.89 | 2.71 | -0.02 | 0.26 | -0.08 | 2.91 | 4.41 | 3.22 | -0.72 | 0.39 | 0.14 | 1.909 | 0.920 | 88.58 | 17.8 |
| 9.6 | 2.74 | 2.24 | 2.63 | 0.23 | 0.25 | 0.00 | 3.39 | 4.92 | 3.61 | -0.74 | 0.33 | 0.14 | 1.903 | 1.043 | 101.47 | 19.9 |
| 9.7 | 2.47 | 1.57 | 2.61 | 0.49 | 0.23 | -0.03 | 3.19 | 4.23 | 3.62 | -0.66 | 0.69 | 0.02 | 1.804 | 1.020 | 100.29 | 19.2 |
| 9.8 | 2.33 | 1.59 | 2.10 | 0.48 | -0.02 | 0.08 | 2.93 | 3.88 | 3.55 | -0.47 | 0.48 | 0.14 | 1.731 | 0.997 | 99.02 | 18.3 |
| 9.9 | 2.51 | 1.77 | 1.91 | 0.29 | -0.13 | 0.00 | 2.82 | 3.75 | 3.24 | -0.41 | 0.44 | 0.20 | 1.722 | 0.949 | 95.27 | 17.3 |
| 10.0 | 2.36 | 1.71 | 2.13 | 0.40 | -0.25 | 0.00 | 2.99 | 3.83 | 3.08 | -0.50 | 0.41 | 0.10 | 1.726 | 0.956 | 96.85 | 17.6 |
| 10.1 | 2.47 | 1.65 | 2.37 | 0.40 | -0.22 | -0.01 | 2.78 | 3.79 | 3.53 | -0.53 | 0.25 | 0.14 | 1.755 | 0.958 | 98.11 | 17.9 |
| 10.2 | 2.59 | 1.58 | 1.83 | 0.48 | -0.08 | 0.07 | 2.82 | 3.65 | 3.30 | -0.46 | 0.27 | 0.12 | 1.707 | 0.954 | 98.67 | 17.6 |
| 10.3 | 2.71 | 1.64 | 1.91 | 0.40 | -0.26 | -0.10 | 3.20 | 3.65 | 3.32 | -0.27 | 0.45 | 0.25 | 1.743 | 0.973 | 101.61 | 18.1 |
| 10.4 | 2.43 | 1.56 | 1.89 | 0.49 | -0.43 | -0.17 | 3.39 | 4.81 | 3.42 | -0.74 | 0.40 | -0.01 | 1.775 | 1.091 | 114.98 | 20.4 |
| 10.5 | 2.32 | 0.70 | 1.71 | 0.67 | -0.51 | -0.01 | 3.41 | 4.28 | 3.04 | -0.61 | 0.11 | 0.13 | 1.656 | 1.079 | 114.87 | 20.2 |
| 10.6 | 2.24 | 0.62 | 1.90 | 0.82 | -0.39 | -0.20 | 3.76 | 3.91 | 3.62 | -0.24 | 0.03 | 0.15 | 1.683 | 1.118 | 120.08 | 21.4 |
| 10.7 | 2.11 | 0.95 | 1.66 | 0.66 | -0.43 | -0.20 | 3.50 | 3.37 | 3.25 | -0.16 | 0.08 | 0.01 | 1.627 | 1.037 | 112.43 | 19.2 |
| 10.8 | 1.91 | 0.52 | 1.72 | 0.83 | -0.37 | -0.18 | 3.26 | 3.48 | 3.29 | -0.13 | -0.15 | 0.01 | 1.580 | 1.057 | 115.74 | 19.9 |
| 10.9 | 1.98 | 0.66 | 1.73 | 0.83 | -0.29 | -0.10 | 3.47 | 3.46 | 3.49 | -0.04 | 0.07 | 0.00 | 1.616 | 1.075 | 118.76 | 20.3 |
| 11.0 | 1.74 | 0.67 | 1.21 | 0.65 | -0.48 | -0.20 | 3.70 | 3.48 | 3.68 | 0.13 | -0.14 | 0.08 | 1.585 | 1.143 | 127.46 | 21.5 |
| 11.1 | 1.36 | 0.65 | 0.90 | 0.54 | -0.38 | -0.28 | 3.64 | 3.37 | 3.44 | 0.10 | -0.33 | -0.15 | 1.515 | 1.150 | 129.37 | 21.4 |
| 11.2 | 1.41 | 0.61 | 1.11 | 0.57 | -0.25 | -0.13 | 3.34 | 3.05 | 3.02 | 0.29 | -0.40 | -0.20 | 1.475 | 1.063 | 120.69 | 19.3 |
| 11.3 | 0.95 | 0.13 | 0.95 | 0.29 | 0.07 | 0.07 | 3.59 | 3.23 | 3.35 | 0.37 | -0.40 | -0.24 | 1.438 | 1.178 | 134.96 | 21.9 |
| 11.4 | 1.24 | 0.61 | 1.03 | 0.23 | 0.00 | -0.02 | 3.30 | 2.73 | 3.17 | 0.07 | -0.15 | -0.09 | 1.445 | 1.061 | 122.64 | 18.8 |
| 11.5 | 0.88 | 0.41 | 0.59 | 0.25 | 0.02 | 0.04 | 3.01 | 2.87 | 2.86 | 0.02 | -0.21 | -0.14 | 1.342 | 1.085 | 126.47 | 19.5 |
| 11.6 | 1.19 | 0.23 | 0.92 | 0.57 | -0.03 | 0.06 | 2.87 | 2.72 | 2.59 | 0.03 | -0.08 | -0.06 | 1.345 | 1.014 | 119.22 | 18.4 |
| 11.7 | 0.89 | 0.08 | 0.91 | 0.34 | 0.04 | 0.14 | 2.85 | 2.43 | 2.57 | 0.26 | -0.05 | 0.06 | 1.287 | 1.016 | 120.44 | 18.6 |
| 11.8 | 1.07 | 0.52 | 1.19 | 0.38 | -0.10 | -0.12 | 2.84 | 2.13 | 2.52 | 0.22 | -0.10 | 0.01 | 1.340 | 0.932 | 111.45 | 16.0 |
| 11.9 | 0.95 | 0.42 | 1.02 | 0.41 | 0.00 | -0.01 | 2.56 | 2.14 | 2.66 | 0.22 | -0.10 | -0.03 | 1.298 | 0.945 | 113.93 | 16.5 |
| 12.0 | 1.14 | 0.61 | 0.92 | 0.24 | -0.02 | -0.09 | 2.69 | 2.03 | 2.69 | 0.36 | -0.04 | -0.03 | 1.326 | 0.932 | 113.36 | 15.7 |
| 12.1 | 1.04 | 0.72 | 0.83 | 0.23 | -0.03 | -0.03 | 2.50 | 2.00 | 2.50 | 0.20 | 0.03 | -0.04 | 1.295 | 0.901 | 110.45 | 14.9 |
| 12.2 | 1.13 | 0.96 | 0.92 | 0.22 | -0.14 | -0.03 | 2.71 | 2.06 | 2.77 | 0.37 | -0.13 | -0.09 | 1.362 | 0.923 | 114.08 | 15.3 |
| 12.3 | 1.14 | 1.04 | 0.88 | 0.09 | -0.14 | -0.09 | 2.65 | 2.23 | 2.61 | 0.29 | -0.15 | -0.02 | 1.363 | 0.915 | 114.06 | 15.1 |
| 12.4 | 1.01 | 0.85 | 0.81 | 0.14 | -0.11 | -0.13 | 2.73 | 2.25 | 2.42 | 0.17 | -0.18 | -0.14 | 1.326 | 0.930 | 116.89 | 15.5 |
| 12.5 | 0.99 | 0.84 | 0.85 | 0.10 | 0.18 | 0.10 | 2.68 | 2.14 | 2.65 | 0.35 | -0.28 | -0.17 | 1.329 | 0.937 | 118.67 | 15.6 |
| 12.6 | 0.88 | 0.89 | 0.65 | -0.01 | 0.17 | 0.09 | 2.66 | 2.14 | 2.40 | 0.23 | -0.05 | -0.11 | 1.293 | 0.929 | 118.63 | 15.5 |
| 12.7 | 0.85 | 0.86 | 0.65 | 0.02 | 0.08 | 0.04 | 2.39 | 2.28 | 2.39 | 0.15 | 0.07 | 0.01 | 1.279 | 0.920 | 118.45 | 15.3 |
| 12.8 | 1.06 | 0.89 | 0.57 | 0.02 | 0.03 | 0.03 | 2.62 | 2.28 | 2.44 | 0.08 | -0.02 | 0.06 | 1.309 | 0.935 | 121.36 | 15.7 |
| 12.9 | 0.77 | 0.90 | 0.73 | 0.09 | -0.07 | 0.07 | 2.51 | 2.17 | 2.09 | 0.06 | 0.03 | 0.03 | 1.264 | 0.892 | 116.67 | 14.6 |
| 13.0 | 0.85 | 0.85 | 0.68 | 0.08 | -0.04 | -0.02 | 2.39 | 2.21 | 2.27 | 0.14 | 0.02 | -0.04 | 1.268 | 0.903 | 118.99 | 14.9 |
| 13.5 | 0.65 | 0.74 | 0.47 | 0.11 | -0.15 | -0.10 | 2.18 | 2.13 | 2.04 | 0.02 | -0.07 | 0.09 | 1.188 | 0.890 | 121.82 | 15.0 |
| 14.0 | 0.70 | 0.63 | 0.66 | 0.00 | -0.11 | -0.02 | 2.22 | 1.94 | 1.84 | 0.25 | -0.40 | -0.22 | 1.176 | 0.849 | 120.42 | 13.7 |
| 14.5 | 0.37 | 0.73 | 0.76 | -0.07 | 0.14 | 0.13 | 2.09 | 1.89 | 1.65 | 0.08 | -0.35 | -0.13 | 1.140 | 0.824 | 121.12 | 13.3 |
| 15.0 | 0.65 | 0.72 | 0.95 | -0.04 | 0.29 | 0.17 | 1.72 | 1.76 | 1.48 | -0.08 | -0.15 | -0.06 | 1.140 | 0.725 | 110.25 | 11.1 |
| 15.5 | 0.79 | 0.75 | 1.01 | -0.07 | 0.26 | 0.14 | 1.69 | 1.73 | 1.53 | 0.00 | -0.05 | 0.02 | 1.164 | 0.710 | 111.57 | 10.6 |
| 16.0 | 0.97 | 1.01 | 1.29 | -0.04 | 0.28 | 0.13 | 1.72 | 1.87 | 1.69 | -0.06 | -0.01 | 0.07 | 1.257 | 0.700 | 113.58 | 10.3 |
| 16.5 | 0.80 | 0.73 | 1.11 | 0.01 | 0.15 | 0.03 | 1.99 | 2.13 | 1.95 | -0.12 | -0.03 | 0.04 | 1.242 | 0.814 | 136.11 | 12.8 |
| 17.0 | 0.64 | 0.53 | 0.88 | 0.01 | 0.31 | 0.08 | 1.94 | 2.02 | 2.10 | 0.03 | 0.29 | 0.12 | 1.187 | 0.851 | 146.66 | 14.2 |
| 17.5 | 0.48 | 0.60 | 0.80 | -0.16 | 0.16 | 0.11 | 1.91 | 2.02 | 2.19 | -0.10 | 0.19 | 0.06 | 1.174 | 0.868 | 154.03 | 14.6 |
| 18.0 | 0.53 | 0.39 | 0.58 | 0.14 | 0.08 | 0.11 | 1.82 | 1.92 | 1.89 | -0.22 | 0.18 | 0.07 | 1.105 | 0.850 | 155.12 | 14.3 |
| 18.5 | 0.33 | 0.19 | 0.39 | 0.18 | 0.02 | 0.02 | 1.74 | 1.87 | 1.94 | -0.06 | 0.18 | 0.10 | 1.043 | 0.887 | 166.39 | 16.0 |
| 19.0 | 0.30 | 0.15 | 0.37 | 0.13 | -0.11 | -0.04 | 1.73 | 1.53 | 1.77 | -0.02 | 0.09 | 0.14 | 0.992 | 0.845 | 162.63 | 15.3 |
| 19.5 | 0.17 | 0.09 | 0.28 | 0.13 | -0.06 | 0.02 | 1.66 | 1.58 | 1.89 | 0.04 | 0.03 | 0.04 | 0.975 | 0.878 | 173.60 | 16.7 |
| 20.0 | 0.14 | 0.14 | 0.05 | 0.15 | -0.11 | -0.02 | 1.61 | 1.48 | 1.84 | -0.04 | 0.04 | 0.00 | 0.937 | 0.876 | 177.61 | 17.1 |
| 20.5 | 0.12 | -0.08 | -0.01 | 0.13 | -0.05 | -0.09 | 1.50 | 1.43 | 1.61 | 0.02 | 0.01 | 0.07 | 0.873 | 0.868 | 180.25 | 18.2 |
| 21.0 | 0.12 | -0.02 | -0.07 | 0.17 | -0.07 | -0.01 | 1.54 | 1.38 | 1.50 | 0.14 | 0.03 | -0.09 | 0.861 | 0.855 | 182.07 | 18.3 |
| 21.5 | -0.26 | -0.21 | -0.25 | 0.04 | 0.00 | 0.00 | 1.35 | 1.24 | 1.46 | 0.21 | -0.01 | -0.05 | 0.752 | 0.898 | 195.59 | 22.7 |
| 22.0 | -0.38 | -0.28 | -0.34 | -0.05 | -0.01 | 0.03 | 1.11 | 1.07 | 1.11 | 0.16 | 0.01 | -0.02 | 0.638 | 0.861 | 191.87 | 25.5 |
| 22.5 | -0.18 | -0.10 | -0.18 | -0.04 | -0.02 | 0.00 | 0.83 | 0.82 | 0.85 | 0.07 | 0.00 | 0.01 | 0.588 | 0.708 | 161.34 | 22.2 |
| 23.0 | -0.05 | -0.05 | -0.02 | -0.05 | 0.01 | 0.00 | 0.79 | 0.85 | 0.83 | 0.06 | 0.00 | 0.01 | 0.627 | 0.658 | 153.29 | 18.6 |
| 23.5 | -0.01 | 0.00 | -0.02 | -0.02 | 0.01 | -0.01 | 0.81 | 0.72 | 0.76 | 0.02 | 0.02 | 0.02 | 0.613 | 0.619 | 147.50 | 17.9 |
| 24.0 | 0.01 | 0.07 | 0.00 | -0.01 | -0.03 | 0.00 | 0.78 | 0.71 | 0.68 | 0.02 | 0.02 | 0.02 | 0.613 | 0.591 | 143.69 | 16.9 |
| 24.5 | 0.01 | 0.03 | 0.05 | -0.02 | -0.04 | -0.03 | 0.70 | 0.68 | 0.66 | 0.01 | 0.01 | 0.02 | 0.596 | 0.569 | 141.41 | 17.0 |
| 25.0 | 0.05 | 0.02 | 0.04 | -0.03 | -0.02 | -0.04 | 0.63 | 0.65 | 0.63 | -0.01 | -0.01 | -0.02 | 0.579 | 0.548 | 138.79 | 17.2 |

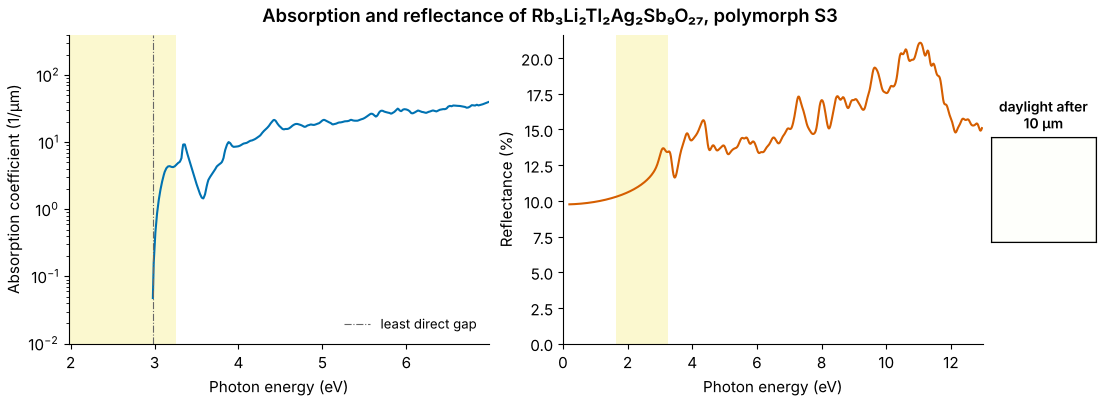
The absorption coefficient of the mean permittivity (left), and the reflectance face on as a mean over polarisations, smoothed by 0.05 eV (middle), moved up by 0.76 eV to HSE06's gap. Yellow marks the visible range. The square is the colour of daylight after 10 µm of the crystal, with no loss to reflection.

Daylight that has passed 10 µm of the crystal has the CIELAB coordinates L* 100, a* -1, b* 2, which is colourless. With no shift it has L* 76, a* 49, b* 129, which is orange. Daylight and the eye are the CIE's standards, D65 and the observer of 1931. Excitons, which are left out, absorb below the gap, and so could colour it.

These are the most prominent peaks of the mean ε₂ between bands below 13 eV, after smoothing by 0.1 eV. The shares are those of the transitions within 0.25 eV of each, by the shells on which they start and end.

| Energy (eV) | ε₂ | Largest shares |
| --- | --- | --- |
| 3.32 | 0.68 | O p → O p 18%, O p → Sb s 14% and Ag d → O p 9% |
| 7.38 | 2.93 | O p → O p 27% and O p → Sb s 18% |
| 9.64 | 3.68 | O p → O p 21%, O p → Sb p 13% and O p → Sb s 10% |
| 10.44 | 3.63 | O p → O p 20%, O p → Sb p 14% and O p → Sb s 9% |

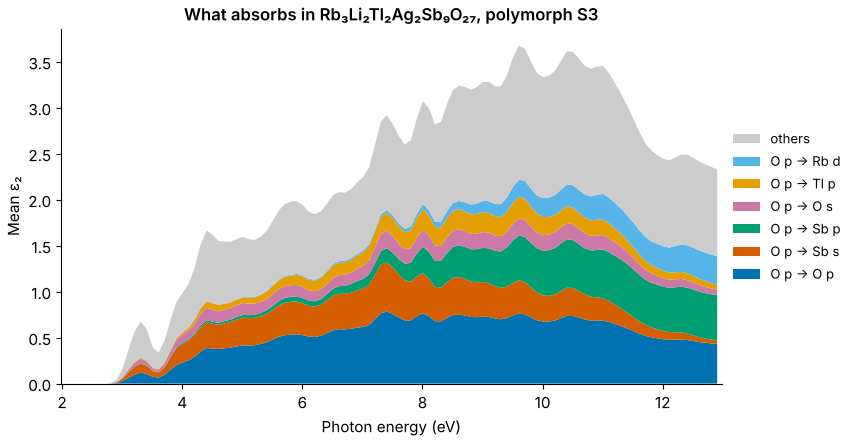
The mean ε₂, moved up by 0.76 eV to HSE06's gap, smoothed by 0.1 eV and split by the shells on which its transitions start and end. The shares are those at the coarser mesh's points, by the states' weights in the atoms' spheres.

#### Energy loss and films

A fast electron loses energy in proportion to −Im(1/ε), which peaks at a plasmon, where ε₁ passes through zero. A peak at which ε₁ stays far from zero comes from transitions between bands, and the main plasmon can lie above the range shown. Local fields, which are left out, move such peaks, and transitions above 30 eV count here only by their static part. The curve is highest near the end of its range, and isn't reliable there, since local fields can damp such a rise strongly and the calculated bands are running out.

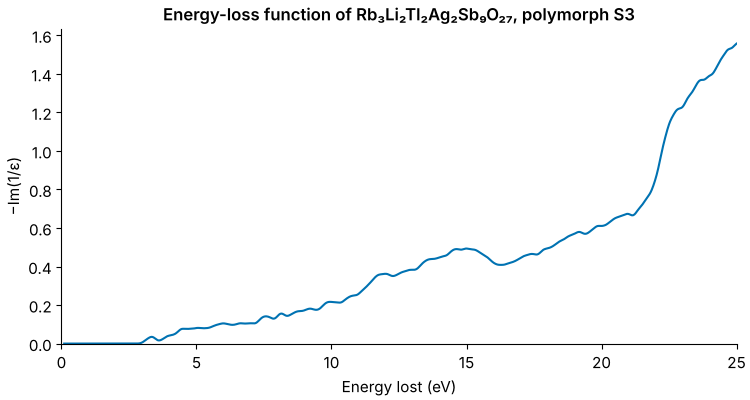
The loss function of the mean permittivity, as fast electrons would see it at small angles, moved up by 0.76 eV to HSE06's gap, smoothed by 0.1 eV.

A free-standing film of thickness d passes the share |(1 − r²) e^(iδ) / (1 − r² e^(2iδ))|² of the light, with r = (√ε − 1)/(√ε + 1) and δ = 2π √ε d/λ. The table gives it in %, for the mean permittivity.

| Wavelength (nm) | 50 nm | 200 nm | 1000 nm |
| --- | --- | --- | --- |
| 193 | 17.2 | 0.2 | 0.0 |
| 248 | 29.1 | 1.1 | 0.0 |
| 355 | 58.1 | 44.6 | 5.9 |
| 405 | 54.4 | 58.8 | 13.8 |
| 486 | 65.0 | 69.3 | 72.3 |
| 589 | 71.2 | 70.8 | 73.9 |
| 656 | 74.6 | 85.4 | 99.5 |
| 1064 | 87.5 | 77.7 | 70.0 |
| 1550 | 93.5 | 67.3 | 67.5 |
| 2500 | 97.3 | 75.6 | 67.7 |

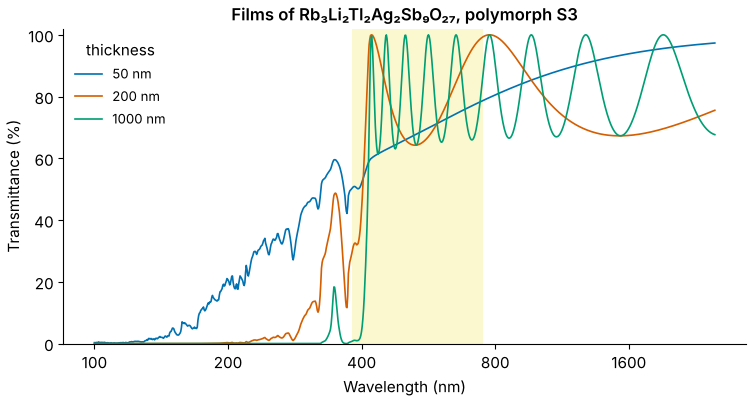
The transmittance of free-standing films of fine grains, with their interference fringes, moved up by 0.76 eV to HSE06's gap. Yellow marks the visible range.

#### Refractive index

Under the gap the principal indices are the roots of the tensor's eigenvalues, and the birefringence is the greatest less the least. The lattice's part, which lowers the index in the infrared, is left out.

| Wavelength (nm) | Least | Middle | Greatest | Mean | Birefringence |
| --- | --- | --- | --- | --- | --- |
| 486 | 1.959 | 2.027 | 2.066 | 2.017 | 0.107 |
| 589 | 1.923 | 1.975 | 2.020 | 1.973 | 0.096 |
| 656 | 1.911 | 1.958 | 2.004 | 1.958 | 0.093 |
| 1064 | 1.883 | 1.923 | 1.970 | 1.925 | 0.087 |
| 1550 | 1.874 | 1.913 | 1.960 | 1.916 | 0.085 |
| 2500 | 1.870 | 1.908 | 1.955 | 1.911 | 0.085 |
| 5000 | 1.868 | 1.906 | 1.952 | 1.909 | 0.084 |

The Abbe number is (n₅₈₉ − 1)/(n₄₈₆ − n₆₅₆) = 0.9726/0.05931 = 16. Infrared phonons and excitons, which are missing, would both lower it.

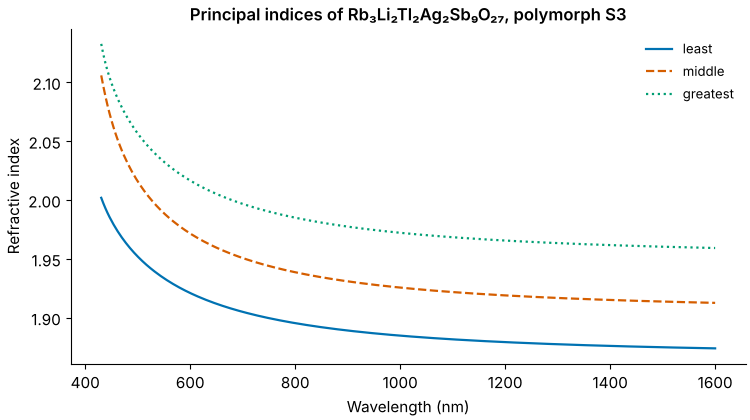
The three principal refractive indices where the crystal doesn't absorb by direct transitions, moved up by 0.76 eV to HSE06's gap. The lattice's part is left out.

Up to 2.23 eV the mean permittivity fits Sellmeier's form n² = 2.6349 + 1.0065 λ²/(λ² − 0.06933), with λ in µm, and misses by 2.3e-04 as a root mean square. From it come the group index, n − λ dn/dλ, and the dispersion of the group velocity, λ³/(2πc²) d²n/dλ². The lattice's part, which turns the dispersion negative in the infrared, is left out.

| Wavelength (nm) | Index | Group index | Dispersion (fs²/mm) |
| --- | --- | --- | --- |
| 589 | 1.973 | 2.132 | 651 |
| 656 | 1.958 | 2.076 | 507 |
| 1064 | 1.925 | 1.962 | 222 |
| 1550 | 1.916 | 1.932 | 137 |
| 2500 | 1.911 | 1.917 | 80 |

#### Excitons

The gap is indirect, so this is the exciton between the two band edges, and not the one that light makes directly. The band structure's run gave the edges' curvatures along x, y and z, as inverse masses in units of the free electron's: 0.226, 0.278, 0.194 for holes and 0.577, 1.711, 0.850 for electrons. Their means are 0.233 and 1.046, so the reduced mass is μ = 1/(0.233 + 1.046) = 0.782. With the electronic permittivity ε = 3.64, the hydrogen model binds an exciton by 13.606 eV × μ/ε² = 803 meV, at a radius of 0.529 Å × ε/μ = 2.5 Å. That radius is under 8 Å, the least at which the model is trusted here, so the number only says that the exciton is tightly bound.

#### As a solar absorber

A film of thickness d with a mirror behind it absorbs the share 1 − exp(−2αd) of each energy in the standard spectrum AM1.5G (ASTM G173, 1000 W/m²), which gives its short-circuit current J. Its dark current is taken as the emission of a perfect absorber with its gap of 2.8161 eV, without spin–orbit coupling, at 300 K: J₀ = 2πq (kT)³ (x² + 2x + 2) exp(−x)/(h³c²) = 1.63e-41 mA/cm², with q the electron's charge and x the gap over kT. So a weak edge lowers the current, and isn't allowed to raise the open-circuit voltage, V = kT ln(J/J₀ + 1)/q. The efficiency is the greatest power on the diode's curve, J × V × the fill factor, over the sunlight's. All the sunlight above the gap would give 3.0 mA/cm² and 6.9%, which is Shockley and Queisser's limit. Defects, reflection and transport are left out.

| Thickness (nm) | J (mA/cm²) | Share of the light above the gap (%) | V (V) | Fill factor | Efficiency (%) |
| --- | --- | --- | --- | --- | --- |
| 50 | 0.55 | 18 | 2.413 | 0.941 | 1.2 |
| 100 | 0.90 | 30 | 2.425 | 0.941 | 2.0 |
| 200 | 1.28 | 43 | 2.434 | 0.942 | 2.9 |
| 500 | 1.67 | 56 | 2.441 | 0.942 | 3.8 |
| 1000 | 1.81 | 61 | 2.443 | 0.942 | 4.2 |
| 2000 | 1.89 | 63 | 2.444 | 0.942 | 4.3 |
| 5000 | 1.94 | 65 | 2.445 | 0.942 | 4.5 |

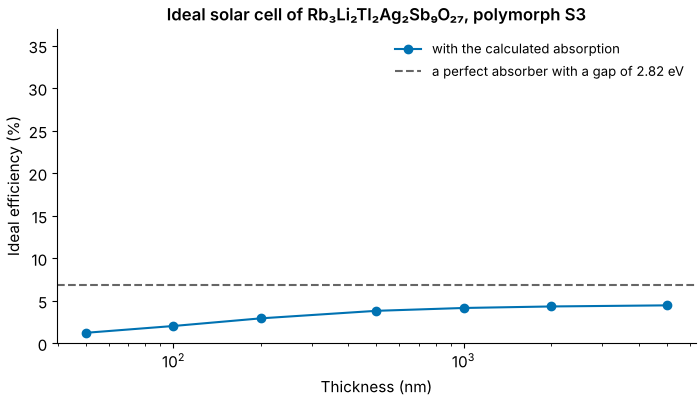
An ideal solar cell's efficiency against the film's thickness, with two passes of the light and a perfect absorber's dark current.

#### Error bars

Each value was found again from the coarser mesh's spectrum, and with the gap raised by its own error bar. Its error bar is the root of the sum of the two changes' squares. That covers the sampling of the Brillouin zone alone, and not along a₃, where both meshes have the same count. The last column has each value with r²SCAN+rVV10's own gap, and so shows how much it hangs on the functional. Neither covers excitons, local fields or the lattice's motion.

|  | Finer mesh | Coarser mesh | Gap raised by its error bar | ± | With no shift |
| --- | --- | --- | --- | --- | --- |
| Mean electronic permittivity after the shift | 3.641 | 3.649 | 3.638 | 0.009 | 3.906 |
| Least principal permittivity | 3.487 | 3.493 | 3.484 | 0.007 | 3.727 |
| Greatest principal permittivity | 3.808 | 3.825 | 3.804 | 0.018 | 4.094 |
| Mean index at 589 nm | 1.9726 | 1.9753 | 1.9713 | 0.0031 | 2.1087 |
| Birefringence at 589 nm without local fields | 0.0962 | 0.1008 | 0.0960 | 0.0046 | 0.1304 |
| Abbe number | 16.4 | 16.2 | 16.6 | 0.2 | – |
| Energy at which absorption first reaches 1 per µm (eV) | 3.036 | 3.033 | 3.046 | 0.011 | 2.292 |
| Absorption 0.5 eV above the least direct gap (1/µm) | 2.86 | 4.65 | 2.89 | 1.80 | 2.20 |
| Absorption 1 eV above the least direct gap (1/µm) | 8.61 | 8.81 | 8.65 | 0.20 | 6.89 |
| Ideal solar efficiency of a 500 nm film (%) | 3.83 | 3.94 | 3.73 | 0.15 | 14.13 |
| Ideal solar efficiency of a 2 µm film (%) | 4.34 | 4.46 | 4.23 | 0.16 | 15.91 |
| Solar limit of a perfect absorber with the same gap (%) | 6.88 | 6.88 | 6.73 | 0.15 | 21.56 |
| Reflectance at 589 nm (%) | 10.71 | 10.75 | 10.69 | 0.05 | 12.72 |

The error bar of HSE06's gaps is the 0.0109 eV between its two meshes, and covers the mesh alone.

#### Limits

The least gap is 0.16 eV under the least direct one, and absorption between the two, which needs a phonon, is left out.

The shift rests on HSE06. Another hybrid can give another gap, which the error bars don't cover.

The exciton's radius is too small for the hydrogen model, so its binding is only a rough size.

Local fields differ between the axes, so they can change the birefringence by far more than its error bar here. A self-consistent response to a field includes them, and this spectrum doesn't.

The search for the band edges left out the ground state's mesh and the spectrum's coarser one. With them r²SCAN+rVV10's least direct gap is 2.15 eV, not 2.22 (3% narrower). After the shift that is 2.91 eV. The spectra and the other values, such as the onset, the colour and any mean, solar efficiency or gap with spin–orbit coupling, keep the first edges.

VASP, r²SCAN+rVV10's band edges on each set of k-points (eV; the other values and the pictures go by the last two sets alone)

| k-points | Valence top | Conduction bottom | Gap | Least direct gap |
| --- | --- | --- | --- | --- |
| the ground state's 3×2×2 | 3.275 at (0.333, 0.5, 0.5) | 5.337 at (0, 0, 0) | 2.062 | 2.223 at (0.333, 0, 0.5) |
| the spectrum's coarser 2×2×2 | 3.279 at (0.5, 0.5, 0.5) | 5.337 at (0, 0, 0) | 2.058 | 2.154 at (0.5, 0, 0.5) |
| its finer 3×3×2 | 3.278 at (0.333, 0.333, 0.5) | 5.337 at (0, 0, 0) | 2.059 | 2.223 at (0.333, 0, 0.5) |
| its further single points | 3.275 at (0.333, 0.333, 0.333) | 5.337 at (0, 0, 0) | 2.062 | 2.223 at (0.333, 0, 0.5) |
| all together | 3.279 | 5.337 | 2.058 | 2.154 |

## Carrier masses of Rb3Li2Tl2Ag2Sb9O27 (S3)

The bands are VASP's, in r²SCAN, with a Hubbard U where the polymorph has one.

The values are those of state S3, which stands for the polymorph.

### The bands

The cell, in Å, is the one relaxed in r²SCAN+rVV10, with 45 atoms. Tensors below are in its Cartesian frame, directions in square brackets are the nearest short multiples of its vectors, within 8°, and k-points are fractions of its reciprocal vectors.

```
    8.1022     0.0072     0.0070
   -3.7424     8.2606    -0.0108
   -0.2082    -3.0895     9.6794
```

The density was found in r²SCAN without spin–orbit coupling, in VASP, with plane waves to 500 eV on a 4×4×3 mesh. rVV10, which serves the forces, is left out.

VASP printed these iterations, with the energy, its change and the residuals:

```
       N       E                     dE             d eps       ncg     rms          rms(c)
DAV:   1    -0.723924792905E+03   -0.72392E+03   -0.45625E+02 21776   0.301E+02    0.117E+02
DAV:   2    -0.737668488834E+03   -0.13744E+02   -0.44091E+02 21616   0.214E+02    0.799E+01
DAV:   3    -0.681459221454E+03    0.56209E+02   -0.19030E+02 22912   0.105E+02    0.633E+01
DAV:   4    -0.661752492676E+03    0.19707E+02   -0.71960E+01 23672   0.668E+01    0.285E+01
DAV:   5    -0.661814655070E+03   -0.62162E-01   -0.17714E+01 23624   0.560E+01    0.858E+00
DAV:   6    -0.661211890933E+03    0.60276E+00   -0.12693E+01 23240   0.313E+01    0.428E+00
DAV:   7    -0.661379150015E+03   -0.16726E+00   -0.20597E+00 24624   0.109E+01    0.316E+00
DAV:   8    -0.661355902007E+03    0.23248E-01   -0.35447E-01 23424   0.663E+00    0.134E+00
DAV:   9    -0.661354526790E+03    0.13752E-02   -0.13763E-01 24528   0.339E+00    0.140E+00
DAV:  10    -0.661358930346E+03   -0.44036E-02   -0.51986E-02 24896   0.202E+00    0.594E-01
DAV:  11    -0.661358424044E+03    0.50630E-03   -0.15346E-02 24432   0.101E+00    0.691E-01
DAV:  12    -0.661358531528E+03   -0.10748E-03   -0.78100E-03 24168   0.643E-01    0.497E-01
DAV:  13    -0.661357258611E+03    0.12729E-02   -0.28181E-03 20032   0.687E-01    0.209E-01
DAV:  14    -0.661356984618E+03    0.27399E-03   -0.28039E-03 18424   0.559E-01    0.320E-01
DAV:  15    -0.661357148932E+03   -0.16431E-03   -0.21115E-03 17200   0.437E-01    0.335E-01
DAV:  16    -0.661357219003E+03   -0.70071E-04   -0.50330E-04 12984   0.225E-01    0.491E-01
DAV:  17    -0.661357265745E+03   -0.46741E-04   -0.21815E-04 10928   0.256E-01    0.467E-01
DAV:  18    -0.661357214095E+03    0.51650E-04   -0.20533E-04 10512   0.201E-01    0.237E-01
DAV:  19    -0.661357174413E+03    0.39682E-04   -0.15339E-04  9592   0.209E-01    0.167E-01
DAV:  20    -0.661357169431E+03    0.49817E-05   -0.85002E-05  8832   0.150E-01
   1 F= -.66135717E+03 E0= -.66135717E+03  d E =-.149445E-38
```

Transport needs the bands' slopes within a few kT of each edge, which a uniform mesh smooths over where a valley is narrow. So the levels were found on a 6×6×4 mesh. It wasn't refined, though some bands bend sharply, so a light valley may come out too heavy. The mesh has 76 distinct k-points. 14 valence and 2 conduction bands come within 1.2 eV of the edges, and BoltzTraP2 fitted each by a Fourier series that reaches 87 Å in real space. The density, the levels and the fit took 20489 s on 16 CPUs (AMD EPYC).

These are the levels in eV that VASP returned at those k-points, beginning with the nearest to either edge. V1 is the highest valence level and C1 the lowest conduction level.

| k | V3 | V2 | V1 | C1 | C2 |
| --- | --- | --- | --- | --- | --- |
| (0, 0, 0) | 2.7967 | 2.9038 | 3.0764 | 5.3811 | 6.8545 |
| (0.5, 0.5, 0.5) | 2.8456 | 3.0043 | 3.2952 | 6.2793 | 6.4352 |
| (0.333, 0.333, 0.5) | 2.8332 | 2.9925 | 3.2936 | 5.9285 | 6.4197 |
| (0.333, 0.5, 0.5) | 2.8283 | 2.9966 | 3.2908 | 6.2130 | 6.4268 |
| (0.5, 0.333, 0.5) | 2.8421 | 3.0002 | 3.2902 | 6.0168 | 6.3420 |
| (0.5, 0.5, 0.25) | 2.8484 | 2.9721 | 3.2869 | 6.0544 | 6.5507 |
| (0.333, 0.5, −0.25) | 2.8401 | 2.9507 | 3.2863 | 6.1000 | 6.5597 |
| (0.5, 0.333, 0.25) | 2.8440 | 2.9711 | 3.2834 | 5.8528 | 6.4976 |
| (0.333, 0.333, 0.25) | 2.8209 | 2.9689 | 3.2820 | 5.9899 | 6.3297 |
| (0.5, 0.167, 0.5) | 2.8376 | 2.9901 | 3.2819 | 5.6123 | 6.4715 |
| (0.167, 0, −0.25) | 2.8352 | 2.9242 | 3.1459 | 5.4001 | 6.6059 |
| (0.5, 0, 0.5) | 2.8382 | 2.9843 | 3.2790 | 5.4524 | 6.6044 |
| (0.167, 0.5, 0.5) | 2.8361 | 2.9758 | 3.2779 | 6.0431 | 6.5014 |
| (0.5, 0.5, 0) | 2.8584 | 2.9315 | 3.2766 | 5.9353 | 6.6023 |
| (0.333, 0.167, 0.5) | 2.8423 | 2.9809 | 3.2743 | 5.5824 | 6.5474 |
| (0.333, 0.5, 0.25) | 2.8233 | 2.9752 | 3.2738 | 6.0483 | 6.4537 |
| (0.333, 0.333, −0.25) | 2.8274 | 2.9485 | 3.2706 | 5.9488 | 6.4978 |
| (0.167, 0.333, 0.5) | 2.8440 | 2.9693 | 3.2692 | 5.8477 | 6.4749 |
| (0, 0.5, 0.5) | 2.8466 | 2.9589 | 3.2690 | 5.9659 | 6.5456 |
| (0.333, −0.333, 0.5) | 2.8329 | 2.9879 | 3.2686 | 6.1274 | 6.1536 |
| (0.333, 0.5, 0) | 2.8463 | 2.9199 | 3.2672 | 5.9735 | 6.6153 |
| (0.167, 0.5, −0.25) | 2.8245 | 2.9304 | 3.2667 | 6.0824 | 6.4733 |
| (0.333, −0.333, −0.25) | 2.8465 | 2.9466 | 3.2631 | 5.8232 | 6.5435 |
| (0.5, 0.333, −0.25) | 2.8478 | 2.9661 | 3.2622 | 5.9899 | 6.4290 |
| (0.167, 0, 0) | 2.8197 | 2.9027 | 3.0925 | 5.4184 | 6.6643 |
| (0.333, 0.333, 0) | 2.8430 | 2.9078 | 3.2590 | 6.0013 | 6.4395 |
| (0.333, 0, −0.25) | 2.8477 | 2.9417 | 3.1997 | 5.4203 | 6.6972 |
| (0.5, 0.167, 0.25) | 2.8416 | 2.9603 | 3.2577 | 5.5909 | 6.5686 |
| (0.5, 0.333, 0) | 2.8570 | 2.9280 | 3.2555 | 5.8409 | 6.6495 |
| (0.167, 0.5, 0.25) | 2.8036 | 2.9624 | 3.2536 | 6.0176 | 6.4997 |
| (0.167, −0.333, 0.5) | 2.8314 | 2.9685 | 3.2521 | 5.9624 | 6.2944 |
| (0.167, 0.333, 0.25) | 2.8141 | 2.9529 | 3.2507 | 6.1339 | 6.1795 |
| (0.333, 0.167, 0.25) | 2.8242 | 2.9505 | 3.2501 | 5.7479 | 6.2179 |
| (0.333, 0, 0.5) | 2.8408 | 2.9766 | 3.2500 | 5.4931 | 6.3389 |
| (0, 0.333, 0.5) | 2.8447 | 2.9549 | 3.2490 | 5.8513 | 6.4492 |
| (0.333, −0.167, 0.5) | 2.8375 | 2.9778 | 3.2476 | 5.7052 | 6.1757 |
| (0, 0.5, 0.25) | 2.8169 | 2.9388 | 3.2463 | 6.0077 | 6.5549 |
| (0.167, −0.333, −0.25) | 2.8227 | 2.9260 | 3.2424 | 5.8910 | 6.3955 |
| (0.5, 0, 0.25) | 2.8405 | 2.9454 | 3.2404 | 5.5441 | 6.3116 |
| (0.5, 0.167, −0.25) | 2.8400 | 2.9529 | 3.2403 | 5.7544 | 6.2010 |
| (0.167, 0.5, 0) | 2.8207 | 2.9072 | 3.2398 | 6.0294 | 6.5198 |
| (0.167, 0.333, −0.25) | 2.8300 | 2.9298 | 3.2372 | 5.7938 | 6.6678 |
| (0.167, 0.167, 0.5) | 2.8444 | 2.9605 | 3.2333 | 5.6145 | 6.3232 |
| (0.333, 0.167, −0.25) | 2.8367 | 2.9402 | 3.2321 | 5.5917 | 6.5583 |
| (0, 0.333, 0.25) | 2.8202 | 2.9316 | 3.2311 | 6.0166 | 6.2405 |
| (0.333, −0.333, 0.25) | 2.8299 | 2.9664 | 3.2283 | 5.8570 | 6.6091 |
| (0.333, −0.333, 0) | 2.8484 | 2.9201 | 3.2230 | 5.7374 | 6.7804 |
| (0, 0.5, 0) | 2.8083 | 2.9075 | 3.2202 | 6.0461 | 6.4308 |
| (0.167, −0.167, 0.5) | 2.8251 | 2.9553 | 3.2199 | 5.7946 | 5.9923 |
| (0.5, 0.167, 0) | 2.8512 | 2.9176 | 3.2198 | 5.7104 | 6.2909 |
| (0.167, 0.333, 0) | 2.8151 | 2.8974 | 3.2181 | 5.9288 | 6.5191 |
| (0.333, −0.167, −0.25) | 2.8474 | 2.9447 | 3.2158 | 5.5222 | 6.6351 |
| (0, 0.167, 0.5) | 2.8375 | 2.9465 | 3.2133 | 5.7020 | 6.1081 |
| (0, 0, 0.25) | 2.8131 | 2.9202 | 3.1313 | 5.4674 | 6.3565 |
| (0.333, 0.167, 0) | 2.8371 | 2.8965 | 3.2116 | 5.7520 | 6.2311 |
| (0.167, 0, 0.5) | 2.8350 | 2.9530 | 3.2096 | 5.5930 | 6.0571 |
| (0.5, 0, 0) | 2.8421 | 2.9118 | 3.2066 | 5.6733 | 6.0922 |
| (0.167, −0.333, 0.25) | 2.7985 | 2.9560 | 3.2052 | 5.7600 | 6.7856 |
| (0.333, 0, 0.25) | 2.8335 | 2.9399 | 3.2050 | 5.7123 | 5.9876 |
| (0, 0.333, −0.25) | 2.8096 | 2.9410 | 3.2040 | 5.7276 | 6.7668 |
| (0.167, 0.167, 0.25) | 2.8182 | 2.9384 | 3.1995 | 5.8401 | 6.0239 |
| (0, 0, 0.5) | 2.8313 | 2.9411 | 3.1979 | 5.6592 | 5.9396 |
| (0.167, −0.167, 0) | 2.8159 | 2.9054 | 3.1219 | 5.4823 | 6.8614 |
| (0.167, −0.333, 0) | 2.8186 | 2.9109 | 3.1951 | 5.7336 | 6.7629 |
| (0.333, −0.167, 0.25) | 2.8371 | 2.9504 | 3.1904 | 5.7467 | 6.1554 |
| (0.167, −0.167, −0.25) | 2.8282 | 2.9205 | 3.1845 | 5.5561 | 6.4429 |
| (0, 0.333, 0) | 2.8035 | 2.9092 | 3.1844 | 5.7960 | 6.6211 |
| (0.167, 0.167, −0.25) | 2.8366 | 2.9284 | 3.1759 | 5.4957 | 6.7690 |
| (0, 0.167, 0) | 2.7974 | 2.9077 | 3.1120 | 5.4982 | 6.7739 |
| (0, 0.167, −0.25) | 2.8094 | 2.9311 | 3.1449 | 5.5018 | 6.6552 |
| (0, 0.167, 0.25) | 2.8175 | 2.9225 | 3.1750 | 5.6670 | 6.2204 |
| (0.333, −0.167, 0) | 2.8510 | 2.9148 | 3.1630 | 5.5493 | 6.6375 |
| (0.333, 0, 0) | 2.8446 | 2.9055 | 3.1608 | 5.5447 | 6.3050 |
| (0.167, −0.167, 0.25) | 2.8058 | 2.9383 | 3.1508 | 5.5911 | 6.4014 |
| (0.167, 0, 0.25) | 2.8180 | 2.9292 | 3.1475 | 5.6109 | 6.0906 |
| (0.167, 0.167, 0) | 2.8150 | 2.8989 | 3.1459 | 5.5925 | 6.5251 |

BoltzTraP2 returned 3.2983 eV for the valence band's top and 5.3808 eV for the conduction band's bottom. Their difference is a gap of 2.083 eV, against 2.062 eV in the run that relaxed the cell, which had rVV10 and other settings. A semilocal gap is too narrow, and a hybrid functional widens it by mixing in exact exchange. In separate runs in our DFT code, the dielectric-dependent hybrid of r²SCAN made this state's gap 1.771 eV wider than r²SCAN did, so for transport the two sides were moved that much further apart. That matters only for carriers that heat excites across it, and leaves the masses as they are.

A series can swing between its points, so 40 further k-points beside the edges were calculated and kept out of the fit:

| k | V1 calculated | V1 fitted | C1 calculated | C1 fitted |
| --- | --- | --- | --- | --- |
| (−0.012, −0.007, 0.007) | 3.0765 | 3.0765 | 5.3814 | 5.3814 |
| (−0.009, 0.019, −0.039) | 3.0779 | 3.0779 | 5.3839 | 5.3832 |
| (0.032, −0.047, −0.024) | 3.0810 | 3.0809 | 5.3905 | 5.3905 |
| (0.059, 0.038, −0.102) | 3.0886 | 3.0884 | 5.3864 | 5.3856 |
| (0.155, −0.007, 0.007) | 3.0894 | 3.0892 | 5.4140 | 5.4140 |
| (0.158, 0.019, −0.039) | 3.0937 | 3.0937 | 5.4060 | 5.4057 |
| (0.199, −0.047, −0.024) | 3.1008 | 3.1012 | 5.4167 | 5.4169 |
| (0.226, 0.038, −0.102) | 3.1262 | 3.1267 | 5.4226 | 5.4206 |
| (0.155, −0.007, −0.243) | 3.1415 | 3.1414 | 5.4016 | 5.4015 |
| (0.158, 0.019, −0.289) | 3.1581 | 3.1581 | 5.4140 | 5.4145 |
| (0.199, −0.047, −0.274) | 3.1655 | 3.1656 | 5.4224 | 5.4232 |
| (0.226, 0.038, −0.352) | 3.1963 | 3.1967 | 5.4284 | 5.4227 |
| (0.322, −0.007, −0.243) | 3.1925 | 3.1927 | 5.4151 | 5.4159 |
| (0.325, 0.019, −0.289) | 3.2092 | 3.2091 | 5.4182 | 5.4155 |
| (0.365, −0.047, −0.274) | 3.2166 | 3.2167 | 5.4320 | 5.4303 |
| (0.392, 0.038, −0.352) | 3.2485 | 3.2482 | 5.4469 | 5.4396 |
| (0.322, 0.326, −0.493) | 3.2918 | 3.2918 | 5.9026 | 5.9051 |
| (0.325, 0.352, 0.461) | 3.2949 | 3.2947 | 5.9804 | 5.9670 |
| (0.365, 0.286, 0.476) | 3.2938 | 3.2937 | 5.8266 | 5.8331 |
| (0.392, 0.371, 0.398) | 3.2980 | 3.2977 | 6.0473 | 6.0142 |
| (0.322, 0.493, −0.493) | 3.2910 | 3.2910 | 6.2037 | 6.1994 |
| (0.325, −0.481, 0.461) | 3.2862 | 3.2862 | 6.1780 | 6.1941 |
| (0.365, 0.453, 0.476) | 3.2951 | 3.2951 | 6.2410 | 6.1767 |
| (0.392, −0.462, 0.398) | 3.2838 | 3.2839 | 6.1548 | 6.1885 |
| (0.488, −0.007, −0.493) | 3.2787 | 3.2787 | 5.4527 | 5.4525 |
| (0.491, 0.019, 0.461) | 3.2782 | 3.2781 | 5.4564 | 5.4557 |
| (−0.468, −0.047, 0.476) | 3.2784 | 3.2783 | 5.4640 | 5.4623 |
| (−0.441, 0.038, 0.398) | 3.2654 | 3.2650 | 5.4508 | 5.4443 |
| (0.488, 0.326, −0.493) | 3.2905 | 3.2905 | 5.9949 | 5.9948 |
| (0.491, 0.352, 0.461) | 3.2942 | 3.2940 | 6.0375 | 6.0340 |
| (−0.468, 0.286, 0.476) | 3.2853 | 3.2851 | 5.8848 | 5.8957 |
| (−0.441, 0.371, 0.398) | 3.2909 | 3.2906 | 6.0387 | 6.0639 |
| (0.488, 0.493, 0.257) | 3.2874 | 3.2874 | 6.0579 | 6.0560 |
| (0.491, −0.481, 0.211) | 3.2824 | 3.2823 | 6.0215 | 6.0189 |
| (−0.468, 0.453, 0.226) | 3.2877 | 3.2876 | 6.0049 | 5.9989 |
| (−0.441, −0.462, 0.148) | 3.2807 | 3.2805 | 6.0045 | 5.9969 |
| (0.488, 0.493, −0.493) | 3.2953 | 3.2952 | 6.2790 | 6.2781 |
| (0.491, −0.481, 0.461) | 3.2943 | 3.2943 | 6.2612 | 6.2699 |
| (−0.468, 0.453, 0.476) | 3.2944 | 3.2943 | 6.2662 | 6.2577 |
| (−0.441, −0.462, 0.398) | 3.2937 | 3.2939 | 6.2150 | 6.2278 |

Over all the bands, weighted by how near each level is to its edge, the root mean square miss is 1.5 meV. The series overshoots the calculated edges by 3 meV at most.

### Valleys and band edges

A valley is a minimum of a band's distance from the gap. Minima with a barrier of under 15 meV between them count as one valley, which is placed at a point of symmetry if it holds one, and its depth is that of its lowest point. These lie within 0.3 eV of their edge. Copies are those that symmetry makes, less any that are joined in that way, and more copies or bands hold more carriers at the same energy.

| Carriers | k | Depth (eV) | Copies | Bands |
| --- | --- | --- | --- | --- |
| holes | (0.5, 0.5, 0.5) | 0.000 | 1 | 1 |
| holes | (0.5, 0.5, 0.5) | 0.294 | 1 | 1 |
| electrons | (0, 0, 0) | 0.000 | 1 | 1 |

The highest valence band is 0.22 eV wide among the calculated points, and the lowest conduction band 0.90 eV.

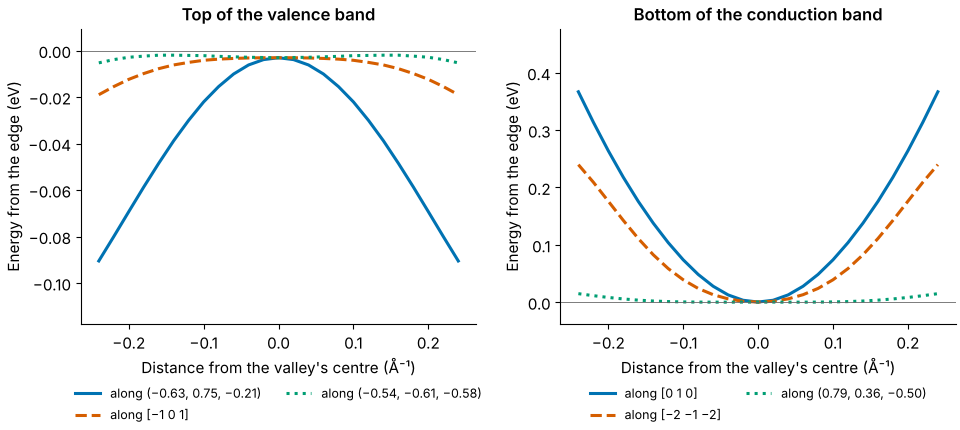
The interpolated bands of Rb3Li2Tl2Ag2Sb9O27 (S3) near each edge, in r²SCAN, along the three principal axes of that side's conductivity. Thick lines are the band at the edge, and thin ones any of the next three that come into view. The two panels have their own scales.

The band at the holes' edge, in eV from that edge, through k = (0.5, 0.5, 0.5):

| Distance (Å⁻¹) | Along (−0.63, 0.75, −0.21) | Along [−1 0 1] | Along (−0.54, −0.61, −0.58) |
| --- | --- | --- | --- |
| −0.24 | −0.0905 | −0.0190 | −0.0053 |
| −0.22 | −0.0800 | −0.0155 | −0.0039 |
| −0.20 | −0.0693 | −0.0124 | −0.0029 |
| −0.18 | −0.0587 | −0.0099 | −0.0024 |
| −0.16 | −0.0485 | −0.0078 | −0.0020 |
| −0.14 | −0.0388 | −0.0062 | −0.0020 |
| −0.12 | −0.0300 | −0.0051 | −0.0021 |
| −0.10 | −0.0221 | −0.0042 | −0.0022 |
| −0.08 | −0.0155 | −0.0037 | −0.0025 |
| −0.06 | −0.0101 | −0.0034 | −0.0027 |
| −0.04 | −0.0062 | −0.0032 | −0.0029 |
| −0.02 | −0.0039 | −0.0031 | −0.0030 |
| 0.00 | −0.0031 | −0.0031 | −0.0031 |
| 0.02 | −0.0039 | −0.0031 | −0.0030 |
| 0.04 | −0.0062 | −0.0032 | −0.0029 |
| 0.06 | −0.0101 | −0.0034 | −0.0027 |
| 0.08 | −0.0155 | −0.0037 | −0.0025 |
| 0.10 | −0.0221 | −0.0042 | −0.0022 |
| 0.12 | −0.0300 | −0.0051 | −0.0021 |
| 0.14 | −0.0388 | −0.0062 | −0.0020 |
| 0.16 | −0.0485 | −0.0078 | −0.0020 |
| 0.18 | −0.0587 | −0.0099 | −0.0024 |
| 0.20 | −0.0693 | −0.0124 | −0.0029 |
| 0.22 | −0.0800 | −0.0155 | −0.0039 |
| 0.24 | −0.0905 | −0.0190 | −0.0053 |

Its rise is its mean move away from the gap at ±0.04 Å⁻¹, and a parabola has m/mₑ = 3.81 eV Å² × k² over that rise. These masses are the fitted series' at this one point, and the next section's average over all the warm carriers.

| Along | Rise (meV) | Mass (mₑ) |
| --- | --- | --- |
| (−0.63, 0.75, −0.21) | 3.10 | 2.0 |
| [−1 0 1] | 0.10 | flat |
| (−0.54, −0.61, −0.58) | −0.20 | flat |

The band at the electrons' edge, in eV from that edge, through k = (0, 0, 0):

| Distance (Å⁻¹) | Along [0 1 0] | Along [−2 −1 −2] | Along (0.79, 0.36, −0.50) |
| --- | --- | --- | --- |
| −0.24 | 0.3668 | 0.2398 | 0.0149 |
| −0.22 | 0.3138 | 0.2092 | 0.0114 |
| −0.20 | 0.2639 | 0.1760 | 0.0083 |
| −0.18 | 0.2178 | 0.1426 | 0.0057 |
| −0.16 | 0.1757 | 0.1110 | 0.0036 |
| −0.14 | 0.1378 | 0.0827 | 0.0021 |
| −0.12 | 0.1038 | 0.0586 | 0.0011 |
| −0.10 | 0.0739 | 0.0391 | 0.0005 |
| −0.08 | 0.0484 | 0.0240 | 0.0002 |
| −0.06 | 0.0278 | 0.0131 | 0.0001 |
| −0.04 | 0.0127 | 0.0058 | 0.0001 |
| −0.02 | 0.0034 | 0.0016 | 0.0002 |
| 0.00 | 0.0003 | 0.0003 | 0.0003 |
| 0.02 | 0.0034 | 0.0016 | 0.0002 |
| 0.04 | 0.0127 | 0.0058 | 0.0001 |
| 0.06 | 0.0278 | 0.0131 | 0.0001 |
| 0.08 | 0.0484 | 0.0240 | 0.0002 |
| 0.10 | 0.0739 | 0.0391 | 0.0005 |
| 0.12 | 0.1038 | 0.0586 | 0.0011 |
| 0.14 | 0.1378 | 0.0827 | 0.0021 |
| 0.16 | 0.1757 | 0.1110 | 0.0036 |
| 0.18 | 0.2178 | 0.1426 | 0.0057 |
| 0.20 | 0.2639 | 0.1760 | 0.0083 |
| 0.22 | 0.3138 | 0.2092 | 0.0114 |
| 0.24 | 0.3668 | 0.2398 | 0.0149 |

Its rises and masses are found in the same way.

| Along | Rise (meV) | Mass (mₑ) |
| --- | --- | --- |
| [0 1 0] | 12.40 | 0.49 |
| [−2 −1 −2] | 5.50 | 1.1 |
| (0.79, 0.36, −0.50) | −0.20 | flat |

### Effective masses

The mass that counts for conduction averages over every valley and band that the carriers occupy. With one time τ between collisions, σ = ne²τ/m, so the calculated σ/τ and n give the tensor 1/m without any knowledge of τ.

For holes at 300 K, BoltzTraP2 returned these densities and conductivities, with σ/τ in 10¹⁶ S/(m s):

| Fermi level into the band (eV) | Holes per cm³ | xx | xy | xz | yy | yz | zz |
| --- | --- | --- | --- | --- | --- | --- | --- |
| −0.280 | 1.09×10¹⁶ | 0.0053 | −0.0024 | −0.0001 | 0.0058 | −0.0012 | 0.0039 |
| −0.260 | 2.36×10¹⁶ | 0.0115 | −0.0052 | −0.0001 | 0.0126 | −0.0027 | 0.0084 |
| −0.240 | 5.12×10¹⁶ | 0.0249 | −0.0113 | −0.0003 | 0.0273 | −0.0058 | 0.0181 |
| −0.220 | 1.11×10¹⁷ | 0.0539 | −0.0244 | −0.0006 | 0.0592 | −0.0126 | 0.0393 |
| −0.200 | 2.41×10¹⁷ | 0.1169 | −0.0529 | −0.0012 | 0.1283 | −0.0273 | 0.0851 |
| −0.180 | 5.21×10¹⁷ | 0.2534 | −0.1147 | −0.0026 | 0.2780 | −0.0591 | 0.1845 |
| −0.160 | 1.13×10¹⁸ | 0.5489 | −0.2484 | −0.0057 | 0.6022 | −0.1280 | 0.3997 |
| −0.140 | 2.45×10¹⁸ | 1.1882 | −0.5376 | −0.0124 | 1.3038 | −0.2770 | 0.8654 |
| −0.120 | 5.29×10¹⁸ | 2.5682 | −1.1616 | −0.0273 | 2.8188 | −0.5983 | 1.8710 |
| −0.100 | 1.14×10¹⁹ | 5.5325 | −2.5008 | −0.0613 | 6.0760 | −1.2870 | 4.0325 |
| −0.080 | 2.45×10¹⁹ | 11.8346 | −5.3421 | −0.1421 | 13.0139 | −2.7450 | 8.6347 |
| −0.060 | 5.19×10¹⁹ | 24.9452 | −11.2276 | −0.3474 | 27.5053 | −5.7502 | 18.2400 |

Between those rows, the 1.0×10¹⁷ holes per cm³ of a net doping of 10¹⁷ have this σ/τ, in the same unit:

```
    0.048613    -0.022000    -0.000500
   -0.022000     0.053330    -0.011338
   -0.000500    -0.011338     0.035402
```

Dividing by ne²/mₑ = 0.2818, also in that unit, gives 1/m in 1/mₑ:

```
    0.17251    -0.07807    -0.00177
   -0.07807     0.18925    -0.04024
   -0.00177    -0.04024     0.12563
```

Its principal masses are 3.8 along (−0.63, 0.75, −0.21), 7.1 along [−1 0 1] and 12 along (0.54, 0.61, 0.58). The conductivity mass of grains side by side is their harmonic mean, 6.16 mₑ. The Fermi level lies 0.223 eV from the edge, inside the gap, where one parabolic band of free electrons would hold 4.56×10¹⁵ per cm³. The density-of-states mass is therefore (1.00×10¹⁷/4.56×10¹⁵)^(2/3) = 7.84 mₑ.

With four different tenths of the k-points left out of the fit, though never the two at the edges, the conductivity mass is 6.176, 6.167, 6.177 and 6.158. Its largest change, 0.022 mₑ, is taken as the error from the sampling.

For electrons at 300 K, BoltzTraP2 returned these densities and conductivities, with σ/τ in 10¹⁶ S/(m s):

| Fermi level into the band (eV) | Electrons per cm³ | xx | xy | xz | yy | yz | zz |
| --- | --- | --- | --- | --- | --- | --- | --- |
| −0.220 | 1.20×10¹⁶ | 0.0221 | −0.0202 | 0.0147 | 0.0599 | 0.0090 | 0.0327 |
| −0.200 | 2.61×10¹⁶ | 0.0479 | −0.0438 | 0.0318 | 0.1298 | 0.0194 | 0.0710 |
| −0.180 | 5.66×10¹⁶ | 0.1038 | −0.0949 | 0.0689 | 0.2813 | 0.0421 | 0.1538 |
| −0.160 | 1.23×10¹⁷ | 0.2248 | −0.2055 | 0.1493 | 0.6094 | 0.0913 | 0.3332 |
| −0.140 | 2.66×10¹⁷ | 0.4869 | −0.4450 | 0.3233 | 1.3196 | 0.1977 | 0.7217 |
| −0.120 | 5.74×10¹⁷ | 1.0532 | −0.9626 | 0.6994 | 2.8545 | 0.4277 | 1.5612 |
| −0.100 | 1.24×10¹⁸ | 2.2729 | −2.0769 | 1.5097 | 6.1596 | 0.9231 | 3.3701 |
| −0.080 | 2.66×10¹⁸ | 4.8804 | −4.4576 | 3.2436 | 13.2232 | 1.9826 | 7.2400 |
| −0.060 | 5.65×10¹⁸ | 10.3700 | −9.4629 | 6.9009 | 28.0854 | 4.2149 | 15.4002 |
| −0.040 | 1.17×10¹⁹ | 21.5799 | −19.6559 | 14.3981 | 58.3985 | 8.7810 | 32.1170 |
| −0.020 | 2.35×10¹⁹ | 43.2249 | −39.2382 | 28.9833 | 116.8060 | 17.6252 | 64.5918 |
| 0.000 | 4.41×10¹⁹ | 81.4424 | −73.5339 | 55.0846 | 219.6200 | 33.3256 | 122.5280 |
| +0.020 | 7.64×10¹⁹ | 141.4360 | −126.8010 | 96.9320 | 380.4860 | 58.1638 | 214.8350 |

Between those rows, the 1.0×10¹⁷ electrons per cm³ of a net doping of 10¹⁷ have this σ/τ, in the same unit:

```
    0.1834    -0.1676     0.1217
   -0.1676     0.4970     0.0745
    0.1217     0.0745     0.2718
```

Dividing by ne²/mₑ = 0.2818, also in that unit, gives 1/m in 1/mₑ:

```
    0.651    -0.595     0.432
   -0.595     1.764     0.264
    0.432     0.264     0.964
```

Its principal masses are 0.49 along [0 1 0], 0.80 along [2 1 2] and 9.9 along (0.79, 0.36, −0.50). The conductivity mass of grains side by side is their harmonic mean, 0.888 mₑ. The Fermi level lies 0.165 eV from the edge, inside the gap, where one parabolic band of free electrons would hold 4.20×10¹⁶ per cm³. The density-of-states mass is therefore (1.00×10¹⁷/4.20×10¹⁶)^(2/3) = 1.78 mₑ.

With four different tenths of the k-points left out of the fit, though never the two at the edges, the conductivity mass is 0.8796, 0.8716, 0.8662 and 0.8698. Its largest change, 0.022 mₑ, is taken as the error from the sampling. BoltzTraP2's four fits and sums, for both carriers, took 9 s on 4 CPUs (AMD EPYC).

Hotter carriers reach further from the edge, where a band is no longer a parabola and other valleys begin:

| Carriers | T (K) | Lightest | Middle | Heaviest | Conductivity mass | Density-of-states mass |
| --- | --- | --- | --- | --- | --- | --- |
| holes | 300 | 3.77 | 7.15 | 12.2 | 6.16 | 7.84 |
| holes | 600 | 5.50 | 9.36 | 15.3 | 8.48 | 6.08 |
| holes | 900 | 7.49 | 12.0 | 19.7 | 11.2 | 5.01 |
| electrons | 300 | 0.493 | 0.799 | 9.94 | 0.888 | 1.78 |
| electrons | 600 | 0.497 | 0.785 | 10.8 | 0.888 | 1.61 |
| electrons | 900 | 0.508 | 0.850 | 11.5 | 0.929 | 1.51 |

### The undoped crystal

A band holds carriers as N = 2(m kT/2πħ²)^(3/2) levels at its edge would, with m the density-of-states mass above. Heat then excites nᵢ = √(N_c N_v) exp(−E_g/2kT) of each kind. The gap is 2.083 + 1.771 = 3.854 eV, with the correction from the dielectric-dependent hybrid of r²SCAN, and is kept at its value for atoms at rest. Hybrids differ in how much exact exchange they mix in, and so in the gap. In the calculation of this polymorph's optics, HSE06 widens it by 2.816 − 2.059 = 0.757 eV. That would multiply nᵢ at 300 K by exp((1.771 − 0.757) eV/2kT), which is about 3.3×10⁸, and shows how uncertain nᵢ is.

| T (K) | N_c (per cm³) | N_v (per cm³) | E_g/2kT | nᵢ (per cm³) | Fermi level above the valence top (eV) |
| --- | --- | --- | --- | --- | --- |
| 300 | 5.98×10¹⁹ | 5.51×10²⁰ | 74.53 | 7.77×10⁻¹³ | 1.955 |
| 600 | 1.45×10²⁰ | 1.06×10²¹ | 37.27 | 25700 | 1.978 |
| 900 | 2.41×10²⁰ | 1.46×10²¹ | 24.84 | 9.65×10⁹ | 1.997 |

### The Hall effect

With one kind of carrier alone, a Hall measurement gives n/r in place of the carriers' density n. With one time between collisions, the factor r is 1 for a single parabolic band, and departs from it where bands are warped or where light and heavy carriers conduct together. The sums were taken on a mesh of 75×63×49. For each carrier, S is the sum of v²(−∂f/∂E) along an axis, in 1/mₑ, and A is that of the slopes times the band's curvature in the plane of two axes, in 1/mₑ². For a field along axis 3, r₃ = A₁₂/(S₁S₂), and likewise for the others. None is given where the carriers would have to move along an axis with a mass over 3, since they would hop. A time that changes with energy would raise r. The fit and these sums took 10 s on 16 CPUs (Intel Xeon @ 2.80GHz).

For electrons, axes 1, 2 and 3 lie along [0 1 0], [−2 −1 −2] and (0.79, 0.36, −0.50).

| T (K) | Per cm³ | S₁ | S₂ | S₃ | A₂₃ | A₁₃ | A₁₂ | r₃ |
| --- | --- | --- | --- | --- | --- | --- | --- | --- |
| 300 | 10¹⁷ | 2.027 | 1.251 | 0.1006 | 0.1145 | 0.1895 | 2.558 | 1.01 |
| 300 | 10¹⁹ | 2.027 | 1.257 | 0.1008 | 0.1146 | 0.1890 | 2.571 | 1.01 |
| 300 | 10²⁰ | 2.028 | 1.306 | 0.09945 | 0.1117 | 0.1778 | 2.679 | 1.01 |
| 600 | 10¹⁷ | 2.013 | 1.275 | 0.09271 | 0.09081 | 0.1423 | 2.590 | 1.01 |
| 600 | 10¹⁹ | 2.013 | 1.275 | 0.09248 | 0.09014 | 0.1409 | 2.591 | 1.01 |
| 600 | 10²⁰ | 2.008 | 1.276 | 0.09021 | 0.08330 | 0.1280 | 2.587 | 1.01 |
| 900 | 10¹⁷ | 1.967 | 1.177 | 0.08694 | 0.06689 | 0.09926 | 2.332 | 1.01 |
| 900 | 10¹⁹ | 1.966 | 1.175 | 0.08677 | 0.06626 | 0.09811 | 2.327 | 1.01 |
| 900 | 10²⁰ | 1.956 | 1.155 | 0.08526 | 0.06034 | 0.08754 | 2.272 | 1.01 |

### Limits

A mass's error bar is its largest change when a tenth of the k-points is left out of the fit. That covers the sampling alone, and not the functional or the model. Along (0.79, 0.36, −0.50) the electrons' mass is over 3, so their motion that way would be by hopping, and band transport's values along it aren't to be believed. Spin–orbit coupling is left out of S3, though heavy elements make up much of a band edge in the run that relaxed the cell, so that side's mass is uncertain. No Boltzmann mobility is given for holes. The holes' conductivity mass is over 3 electron masses, so they would go only about an atomic spacing between collisions, and band transport doesn't describe them. No Boltzmann mobility is given for electrons. It would need the static permittivity and the elastic constants of this cell from DFT. Whether the crystal can be doped is a question for its defects.

## Thermoelectric transport in Rb3Li2Tl2Ag2Sb9O27 (S3)

The bands are VASP's, in r²SCAN, with a Hubbard U where the polymorph has one.

The values are those of state S3, which stands for the polymorph. The bands, and any rates of scattering, are those of the calculation of the carriers.

### From the bands alone

The Seebeck coefficient S is the mean entropy that a carrier takes with it, over its charge. It depends on how the time between collisions changes with energy, and not on its size, so with few carriers, all of one kind, the bands nearly settle it. Rigid bands are filled to each doping. Two simple models show how much it hangs on the scattering: one time for all carriers, and a rate in proportion to the density of states, as sound waves give. σ/τ is the conductivity for each second of that one time. A mean S is tr(σS)/tr σ, in which each direction counts by its conductivity, so off-diagonal terms can put it outside the three entries shown. The second model's rate can turn the sign of S, which is that model's doing and no prediction. Where heat excites about as many carriers as the doping gives, electrons and holes cancel in S, which then hangs on the gap and on the ratio of their times.

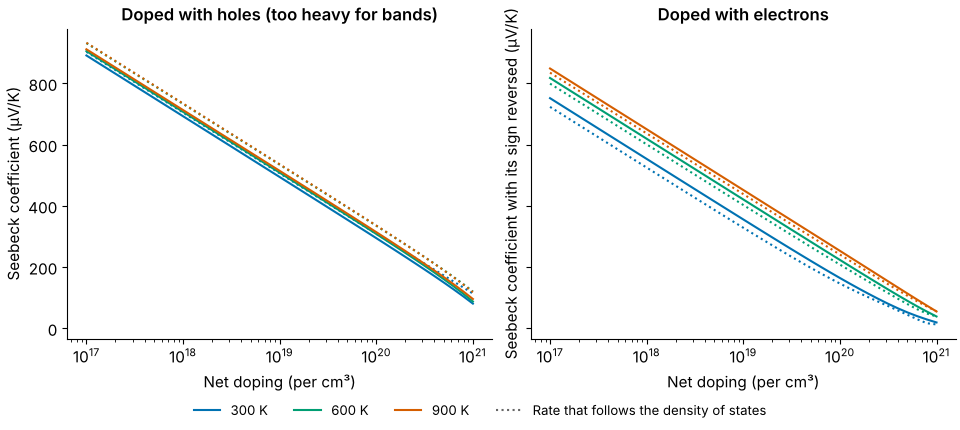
The Seebeck coefficient of Rb3Li2Tl2Ag2Sb9O27 (S3) from its bands alone, for grains side by side. Solid lines give every carrier the same time between collisions, and dotted ones a rate of scattering in proportion to the density of states. Where the carriers are too heavy for bands, the values are only formal.

With holes, which are too heavy for band transport, so that these are formal values, BoltzTraP2's sums give the following, with S in μV/K:

| T (K) | Net doping per cm³ | Fermi level into the band (eV) | S xx | S yy | S zz | Mean S | Mean S in the second model | σ/τ (S/(m s)) |
| --- | --- | --- | --- | --- | --- | --- | --- | --- |
| 300 | 10¹⁷ | −0.223 | +885 | +905 | +898 | +891 | +903 | 4.58×10¹⁴ |
| 300 | 3×10¹⁷ | −0.194 | +790 | +810 | +804 | +797 | +809 | 1.37×10¹⁵ |
| 300 | 10¹⁸ | −0.163 | +686 | +706 | +700 | +693 | +705 | 4.58×10¹⁵ |
| 300 | 3×10¹⁸ | −0.135 | +592 | +612 | +605 | +598 | +610 | 1.37×10¹⁶ |
| 300 | 10¹⁹ | −0.103 | +488 | +508 | +501 | +494 | +507 | 4.57×10¹⁶ |
| 300 | 3×10¹⁹ | −0.075 | +393 | +413 | +406 | +399 | +412 | 1.37×10¹⁷ |
| 300 | 10²⁰ | −0.042 | +288 | +308 | +302 | +295 | +309 | 4.51×10¹⁷ |
| 300 | 3×10²⁰ | −0.009 | +190 | +209 | +205 | +197 | +216 | 1.31×10¹⁸ |
| 300 | 10²¹ | +0.040 | +72 | +89 | +91 | +81 | +114 | 3.75×10¹⁸ |
| 600 | 10¹⁷ | −0.479 | +899 | +911 | +914 | +906 | +932 | 3.32×10¹⁴ |
| 600 | 3×10¹⁷ | −0.423 | +805 | +816 | +820 | +811 | +837 | 9.97×10¹⁴ |
| 600 | 10¹⁸ | −0.360 | +701 | +712 | +716 | +707 | +733 | 3.32×10¹⁵ |
| 600 | 3×10¹⁸ | −0.303 | +606 | +618 | +621 | +612 | +638 | 9.96×10¹⁵ |
| 600 | 10¹⁹ | −0.241 | +502 | +514 | +517 | +509 | +535 | 3.32×10¹⁶ |
| 600 | 3×10¹⁹ | −0.184 | +407 | +418 | +422 | +413 | +440 | 9.91×10¹⁶ |
| 600 | 10²⁰ | −0.120 | +302 | +313 | +317 | +308 | +335 | 3.26×10¹⁷ |
| 600 | 3×10²⁰ | −0.057 | +203 | +214 | +219 | +209 | +237 | 9.40×10¹⁷ |
| 600 | 10²¹ | +0.026 | +80 | +90 | +99 | +88 | +121 | 2.63×10¹⁸ |
| 900 | 10¹⁷ | −0.744 | +906 | +912 | +923 | +912 | +933 | 2.52×10¹⁴ |
| 900 | 3×10¹⁷ | −0.659 | +812 | +817 | +828 | +817 | +838 | 7.55×10¹⁴ |
| 900 | 10¹⁸ | −0.565 | +708 | +713 | +724 | +713 | +735 | 2.52×10¹⁵ |
| 900 | 3×10¹⁸ | −0.480 | +613 | +619 | +630 | +618 | +640 | 7.55×10¹⁵ |
| 900 | 10¹⁹ | −0.386 | +509 | +515 | +526 | +514 | +536 | 2.51×10¹⁶ |
| 900 | 3×10¹⁹ | −0.301 | +414 | +420 | +431 | +419 | +441 | 7.51×10¹⁶ |
| 900 | 10²⁰ | −0.205 | +309 | +314 | +326 | +314 | +336 | 2.47×10¹⁷ |
| 900 | 3×10²⁰ | −0.114 | +210 | +215 | +228 | +215 | +237 | 7.07×10¹⁷ |
| 900 | 10²¹ | +0.005 | +90 | +92 | +111 | +96 | +118 | 1.95×10¹⁸ |

With four different tenths of the k-points left out of the fit, the mean S at 300 K and 10¹⁹ holes per cm³ is +494.4, +494.3, +494.2 and +494.3.

With electrons, BoltzTraP2's sums give the following, with S in μV/K:

| T (K) | Net doping per cm³ | Fermi level into the band (eV) | S xx | S yy | S zz | Mean S | Mean S in the second model | σ/τ (S/(m s)) |
| --- | --- | --- | --- | --- | --- | --- | --- | --- |
| 300 | 10¹⁷ | −0.165 | −744 | −752 | −754 | −752 | −723 | 3.17×10¹⁵ |
| 300 | 3×10¹⁷ | −0.137 | −649 | −657 | −660 | −657 | −629 | 9.52×10¹⁵ |
| 300 | 10¹⁸ | −0.106 | −546 | −554 | −556 | −553 | −525 | 3.17×10¹⁶ |
| 300 | 3×10¹⁸ | −0.077 | −451 | −459 | −461 | −459 | −431 | 9.53×10¹⁶ |
| 300 | 10¹⁹ | −0.044 | −348 | −356 | −358 | −356 | −329 | 3.18×10¹⁷ |
| 300 | 3×10¹⁹ | −0.012 | −254 | −263 | −264 | −263 | −238 | 9.57×10¹⁷ |
| 300 | 10²⁰ | +0.031 | −154 | −165 | −163 | −164 | −146 | 3.22×10¹⁸ |
| 300 | 3×10²⁰ | +0.097 | −76 | −86 | −78 | −84 | −76 | 9.77×10¹⁸ |
| 300 | 10²¹ | +0.266 | −20 | −28 | −8 | −19 | −13 | 2.74×10¹⁹ |
| 600 | 10¹⁷ | −0.376 | −809 | −822 | −812 | −818 | −799 | 3.18×10¹⁵ |
| 600 | 3×10¹⁷ | −0.320 | −715 | −727 | −718 | −723 | −705 | 9.53×10¹⁵ |
| 600 | 10¹⁸ | −0.257 | −611 | −624 | −614 | −619 | −601 | 3.18×10¹⁶ |
| 600 | 3×10¹⁸ | −0.200 | −516 | −529 | −519 | −525 | −506 | 9.53×10¹⁶ |
| 600 | 10¹⁹ | −0.137 | −413 | −425 | −415 | −421 | −403 | 3.17×10¹⁷ |
| 600 | 3×10¹⁹ | −0.077 | −318 | −331 | −321 | −327 | −309 | 9.52×10¹⁷ |
| 600 | 10²⁰ | −0.004 | −216 | −229 | −217 | −224 | −208 | 3.17×10¹⁸ |
| 600 | 3×10²⁰ | +0.084 | −127 | −138 | −123 | −131 | −119 | 9.36×10¹⁸ |
| 600 | 10²¹ | +0.264 | −38 | −50 | −27 | −39 | −39 | 2.59×10¹⁹ |
| 900 | 10¹⁷ | −0.604 | −844 | −857 | −843 | −849 | −835 | 3.03×10¹⁵ |
| 900 | 3×10¹⁷ | −0.519 | −750 | −762 | −748 | −754 | −741 | 9.10×10¹⁵ |
| 900 | 10¹⁸ | −0.425 | −646 | −658 | −644 | −650 | −637 | 3.03×10¹⁶ |
| 900 | 3×10¹⁸ | −0.340 | −551 | −564 | −549 | −556 | −542 | 9.10×10¹⁶ |
| 900 | 10¹⁹ | −0.246 | −447 | −460 | −446 | −452 | −439 | 3.03×10¹⁷ |
| 900 | 3×10¹⁹ | −0.158 | −353 | −365 | −351 | −357 | −344 | 9.08×10¹⁷ |
| 900 | 10²⁰ | −0.055 | −250 | −262 | −247 | −253 | −241 | 3.00×10¹⁸ |
| 900 | 3×10²⁰ | +0.059 | −157 | −168 | −152 | −158 | −148 | 8.74×10¹⁸ |
| 900 | 10²¹ | +0.260 | −57 | −65 | −54 | −55 | −56 | 2.41×10¹⁹ |

With four different tenths of the k-points left out of the fit, the mean S at 300 K and 10¹⁹ electrons per cm³ is −354.6, −360.5, −351.9 and −355.3.

### Limits

The error bar on a Seebeck coefficient from the bands alone is its largest change when a tenth of the k-points is left out of the fit. That covers the sampling alone, and not the functional or the model. Along (0.79, 0.36, −0.50) the electrons' mass is over 3, so their motion that way would be by hopping, and band transport's values along it aren't to be believed. Spin–orbit coupling is left out of S3, though heavy elements make up much of a band edge in the run that relaxed the cell, so that side's mass is uncertain. No power factor is given for holes. The holes' conductivity mass is over 3 electron masses, so they would go only about an atomic spacing between collisions, and band transport doesn't describe them. No power factor is given for electrons. It would need the static permittivity and the elastic constants of this cell from DFT. The holes are so heavy that they may hop, and the Seebeck coefficient of a band then doesn't apply. The bands are taken as rigid, and as they are at 0 K. Whether the crystal can be doped so far, or survives these temperatures, isn't decided here.
